# Simulated properties of VBSO3, polymorph S15

The nominal charges in VBSO3 are V +5, B +3, S -2 and O -2. A structure search gave the polymorphs and their orderings their names. “The learned potential” is the interatomic potential of that search. Our DFT code, like VASP, is a plane-wave DFT code. r²SCAN+EpsX is a hybrid whose share of exact exchange is set by the crystal's calculated ε∞. These logs supplement a report on the compound, whose other calculations supply the inputs that aren't derived here.

S15, an ordered state, as relaxed in r²SCAN+rVV10 with no U, in fractional coordinates:
P-1; a 5.988, b 6.287, c 9.119, α 99.1, β 106.6, γ 108.8
V 2i 0.356 0.284 0.674
V 2i 0.466 0.139 0.354
B 2i 0.004 0.784 0.641
B 2i 0.102 0.640 0.325
S 2i 0.651 0.345 0.930
S 2i 0.736 0.059 0.914
O 2i 0.760 0.072 0.344
O 2i 0.359 0.789 0.395
O 2i 0.546 0.413 0.324
O 2i 0.976 0.595 0.700
O 2i 0.795 0.823 0.562
O 2i 0.071 0.265 0.713
V has 5 or 6 S/O at 1.72–2.38 Å (uncounted ones from 2.21); B has 3 O at 1.35–1.41 Å; S–S contacts of 2.02 Å.
By those neighbours, the V polyhedra share corners and edges with one another and form chains; the B polyhedra share corners with one another and form isolated groups. All the bonds between cations and anions together form sheets.

A calculation below may use another cell or other axes, or relax the structure again.

## Magnetism of VBSO3, polymorph S15

These runs are our DFT code's, and start from VASP's structure. Unless another functional is named they are based on r²SCAN, with a Hubbard U where the polymorph has one.

These runs look for the magnetic ground state. They fix a Hubbard U, try several fillings of the open shells, and go on to compare spin orders where there are any to compare.

Starting structure, polymorph S15, from a relaxation in r²SCAN+rVV10 that was later run again
atoms  volume (Å³ an atom)
48     12.298

The state that goes on, after relaxation of the cell and atoms in r²SCAN+D4, polymorph S15
state    atoms  volume (Å³ an atom)  space group  E (eV)        gap (eV)  moments (μB)
start 1  48     12.639               P-1          -45522.23256  0.115     O |m| 0.00 to 0.21 S -0.13,-0.18,-0.13,-0.18,-0.13,-0.18,-0.13,-0.18 V +0.96,+1.01,+0.95,+1.01,+0.96,+1.01,+0.96,+1.01

The primitive cell to which the supercells and wavevectors below refer, and its spins, polymorph S15
a =   7.1493   0.0031   0.0296  (Å; length 7.149)
b =  -3.5132   8.5405  -0.0131  (Å; length 9.235)
c =  -0.5503  -0.9528   9.9314  (Å; length 9.992)
element  fractional position   moment (μB)
V        0.3204 0.6727 0.0352  +0.95
V        0.3038 0.3554 0.1641  +1.01
V        0.1804 0.3279 0.4646  +0.95
V        0.1972 0.6451 0.3357  +1.01
V        0.8205 0.6727 0.5352  +0.95
V        0.8037 0.3554 0.6640  +1.01
V        0.6804 0.3278 0.9647  +0.96
V        0.6971 0.6451 0.8358  +1.01

Collinear spin orders in r²SCAN, polymorph S15: the lowest 14 of 34, each against parallel spins in its own supercell (rows of the matrix on the primitive cell)
supercell    spins             above parallel (meV a primitive cell)  gap (eV)
100/010/001  ududdudu          -50.265                                0.46
101/010/002  dudududuudududud  -40.026                                0.42
100/010/001  uudddduu          -29.833                                0.41
100/011/002  ddudduuuuuduuddd  -13.181                                0.34
100/010/001  udduuddu          13.503                                 0.36
101/011/002  duududduudduduud  20.801                                 0.34
101/010/002  dddduuuuuuuudddd  33.946                                 0.30
101/011/002  dddduuuuuuuudddd  38.603                                 0.31
100/020/001  uudddduddduuuudd  140.962                                0.33
100/020/001  duduududdduddudu  141.612                                0.31
101/010/002  dduudduuuddduudd  155.496                                0.28
101/011/002  dddduduuuuuudddd  201.418                                0.23
101/011/002  udududuudududddu  320.460                                0.28
101/010/002  dduuudduudduduuu  515.632                                0.20

The order that is called the lowest from here on, polymorph S15
ududdudu in 100/010/001

Our DFT code, HSE06, polymorph S15, the lowest order, run in supercell 101/010/002
Crystal: 96 atoms, lattice volume = 1213.313 Å³
Magnetization: 0.0000 μB (320.0000 up, 320.0000 down)
Absolute magnetization: 35.6450 μB (∫|ρ↑−ρ↓|, with the PAW one-centre terms)
E sigma→0 (E₀):  -90809.416876 eV

Our DFT code, HSE06, polymorph S15, a rival (dudududuudududud in 101/010/002), run in supercell 101/010/002
Crystal: 96 atoms, lattice volume = 1213.313 Å³
Magnetization: 0.0000 μB (320.0000 up, 320.0000 down)
Absolute magnetization: 35.7058 μB (∫|ρ↑−ρ↓|, with the PAW one-centre terms)
E sigma→0 (E₀):  -90809.371056 eV

That rival above the lowest order, polymorph S15. It is the closest among the orders that fit one supercell with the lowest, kept their moments before the hybrid and differ from it in the fitted pairs' alignments. The hybrid's difference is rounded to a hundredth of a meV
functional  meV a primitive cell
r²SCAN      10.238
HSE06       22.910

The lowest order after its own relaxation in r²SCAN+D4, polymorph S15
state         atoms  volume (Å³ an atom)  space group  E (eV)        gap (eV)  moments (μB)
lowest order  48     12.592               P-1          -45522.29544  0.469     O |m| 0.00 to 0.21 S -0.03,-0.17,-0.03,-0.17,+0.03,+0.17,+0.03,+0.17 V +0.92,-1.02,+0.92,-1.02,-0.92,+1.02,-0.92,+1.02



Our DFT code, the lowest of the runs with spin–orbit coupling, polymorph S15. Fully relativistic potentials give this energy a zero of its own
Magnetization: |M| = 0.0000 μB,  M = (-0.0000, -0.0000, -0.0000) μB
E sigma→0 (E₀):  -45508.389093 eV

Our DFT code, high-frequency dielectric tensor by linear response in HSE06, polymorph S15, and the hybrid's share of exact exchange
 11.044    1.408   -6.323
  1.408    4.536   -1.148
 -6.323   -1.148   10.087
3 / trace = 3 / 25.667 = 0.117
Our DFT code warned that the k-mesh looks too coarse for this response.

### Limits

An order is the lowest only among the collinear ones that were tried, and on the one state of the open shells that they started from. Any temperature is for classical spins with fitted couplings. For an open f shell that isn't half filled, those leave out the shell's large anisotropy, and the temperature is no prediction.

## Thermal expansion and heat capacity of polymorph S15

The phonons here are calculated in the learned interatomic potential that was used for the structure search.

A harmonic crystal doesn't expand. A real one does because its frequencies change with strain, so that straining it can lower the phonons' free energy at the cost of some elastic energy. Two routes are taken. The first expands to first order about the static structure, which gives every direction. The second finds the least of the free energy over several volumes, which also gives the bulk modulus against temperature, but it keeps the static shape of the cell at each volume. Neither includes the change of frequency that the phonons' own amplitudes bring.

### Polymorph S15

The structure (P-1, 48 atoms) was taken from DFT and relaxed again in the learned potential, since phonons need a structure at rest in the forces that are used. Its volume went from 12.468 to 12.355 Å³ per atom, a change of −0.9%, and the furthest that an atom moved within the cell was 0.701 Å. The conventional cell is then a = 6.021, b = 6.350 and c = 8.717 Å, with α = 95.7°, β = 105.8° and γ = 109.1°.

The force constants come from moving each of the 24 atoms of the primitive cell by ±0.02 Å along three axes, in a supercell of 3120 atoms whose shortest repeat is 36.0 Å. On a mesh of 10×10×6 wave vectors, which avoids Γ, the frequencies reach 42.76 THz and average 15.01 THz. The lowest is 0.47 THz, so none is imaginary.

The mesh's modes are spread as follows, per atom of the crystal. Each mode is divided among the elements by their shares of its kinetic energy.

| Frequency (THz) | All | B | O | S | V |
| --- | --- | --- | --- | --- | --- |
| 0.00 to 1.43 | 0.0097 | 0.0007 | 0.0032 | 0.0024 | 0.0034 |
| 1.43 to 2.85 | 0.1412 | 0.0058 | 0.0435 | 0.0677 | 0.0243 |
| 2.85 to 4.28 | 0.2126 | 0.0104 | 0.0851 | 0.0811 | 0.0361 |
| 4.28 to 5.70 | 0.2196 | 0.0101 | 0.1080 | 0.0386 | 0.0628 |
| 5.70 to 7.13 | 0.2239 | 0.0129 | 0.1114 | 0.0357 | 0.0638 |
| 7.13 to 8.55 | 0.2846 | 0.0097 | 0.1100 | 0.1193 | 0.0457 |
| 8.55 to 9.98 | 0.2482 | 0.0074 | 0.1039 | 0.0550 | 0.0819 |
| 9.98 to 11.40 | 0.1779 | 0.0066 | 0.0801 | 0.0150 | 0.0762 |
| 11.40 to 12.83 | 0.1471 | 0.0109 | 0.1111 | 0.0013 | 0.0237 |
| 12.83 to 14.26 | 0.1153 | 0.0084 | 0.0850 | 0.0004 | 0.0214 |
| 14.26 to 15.68 | 0.1275 | 0.0135 | 0.0972 | 0.0004 | 0.0164 |
| 15.68 to 17.11 | 0.0607 | 0.0035 | 0.0171 | 0.0380 | 0.0020 |
| 17.11 to 18.53 | 0.1983 | 0.0257 | 0.1147 | 0.0445 | 0.0134 |
| 18.53 to 19.96 | 0.0606 | 0.0117 | 0.0455 | 0.0001 | 0.0033 |
| 19.96 to 21.38 | 0.1069 | 0.0599 | 0.0439 | 0.0003 | 0.0027 |
| 21.38 to 22.81 | 0.0825 | 0.0544 | 0.0273 | 0.0001 | 0.0007 |
| 24.23 to 25.66 | 0.0235 | 0.0039 | 0.0190 | 0.0000 | 0.0006 |
| 25.66 to 27.09 | 0.1093 | 0.0106 | 0.0861 | 0.0000 | 0.0126 |
| 27.09 to 28.51 | 0.0339 | 0.0005 | 0.0263 | 0.0000 | 0.0070 |
| 28.51 to 29.94 | 0.0676 | 0.0175 | 0.0495 | 0.0000 | 0.0006 |
| 29.94 to 31.36 | 0.0157 | 0.0033 | 0.0122 | 0.0000 | 0.0003 |
| 35.64 to 37.06 | 0.0953 | 0.0633 | 0.0317 | 0.0000 | 0.0003 |
| 37.06 to 38.49 | 0.0485 | 0.0347 | 0.0136 | 0.0000 | 0.0002 |
| 38.49 to 39.92 | 0.0229 | 0.0164 | 0.0065 | 0.0000 | 0.0001 |
| 39.92 to 41.34 | 0.0892 | 0.0497 | 0.0393 | 0.0000 | 0.0002 |
| 41.34 to 42.77 | 0.0775 | 0.0484 | 0.0289 | 0.0000 | 0.0002 |

#### Heat capacity and entropy

With x = hν/kT, a mode adds k·x²eˣ/(eˣ − 1)² to the heat capacity, k[x/(eˣ − 1) − ln(1 − e⁻ˣ)] to the entropy, and hν/2 + kT ln(1 − e⁻ˣ) to the free energy. These are averaged over the mesh, and given per atom. The mean square frequency is 347.51 THz², which corresponds to a Debye temperature of (h/k)·√(5⟨ν²⟩/3) = 1155 K.

| T (K) | Free energy (meV) | Energy (meV) | Entropy (k) | Cv (k) | Cv (J/(g K)) |
| --- | --- | --- | --- | --- | --- |
| 0 | 93.09 | 93.09 | 0.0000 | 0.0000 | 0.0000 |
| 30 | 93.07 | 93.15 | 0.0319 | 0.0923 | 0.0325 |
| 40 | 93.03 | 93.27 | 0.0694 | 0.1745 | 0.0614 |
| 50 | 92.95 | 93.46 | 0.1182 | 0.2677 | 0.0942 |
| 75 | 92.53 | 94.30 | 0.2740 | 0.5203 | 0.1830 |
| 100 | 91.75 | 95.70 | 0.4582 | 0.7687 | 0.2704 |
| 125 | 90.55 | 97.60 | 0.6544 | 0.9941 | 0.3497 |
| 150 | 88.93 | 99.96 | 0.8536 | 1.1930 | 0.4197 |
| 200 | 84.40 | 105.83 | 1.2436 | 1.5194 | 0.5345 |
| 250 | 78.24 | 112.95 | 1.6109 | 1.7712 | 0.6231 |
| 300 | 70.56 | 121.02 | 1.9520 | 1.9690 | 0.6927 |
| 350 | 61.46 | 129.86 | 2.2678 | 2.1272 | 0.7483 |
| 400 | 51.05 | 139.31 | 2.5605 | 2.2553 | 0.7934 |
| 450 | 39.42 | 149.26 | 2.8324 | 2.3599 | 0.8302 |
| 500 | 26.67 | 159.62 | 3.0856 | 2.4459 | 0.8604 |
| 600 | −1.94 | 181.29 | 3.5438 | 2.5765 | 0.9064 |
| 700 | −34.26 | 203.91 | 3.9483 | 2.6684 | 0.9387 |
| 800 | −69.86 | 227.21 | 4.3092 | 2.7346 | 0.9620 |
| 900 | −108.42 | 250.99 | 4.6342 | 2.7835 | 0.9792 |
| 1000 | −149.65 | 275.14 | 4.9295 | 2.8205 | 0.9922 |

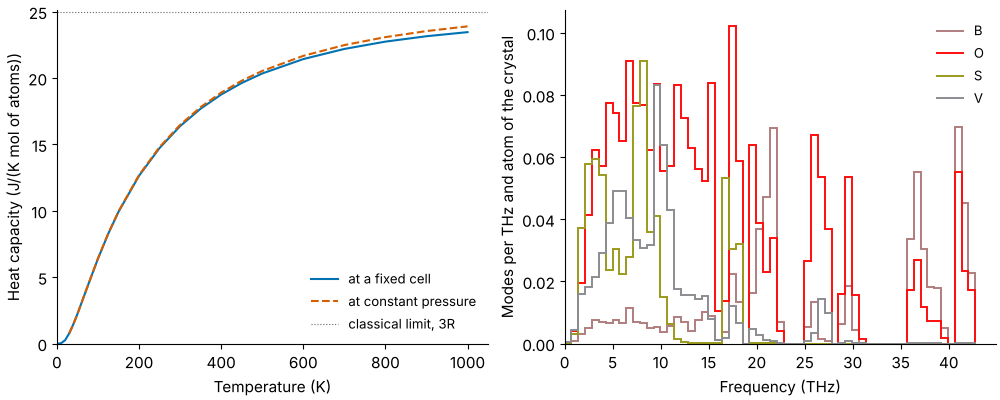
The lattice's heat capacity in S15 (left), and the density of the phonons from which it comes, divided among the elements by their shares of each mode's kinetic energy (right).

#### Stiffness

The cell was strained by ±0.6% in each of the six Voigt directions, with shears as engineering strains, and its atoms were relaxed each time. x, y and z are the Cartesian axes in which the conventional cell's unit vectors are a = (0.548, −0.064, 0.834), b = (0.610, 0.114, −0.784), c = (−0.360, 0.933, −0.018). Stresses are in GPa, and positive in tension.

| Strain | xx | yy | zz | yz | xz | xy | Energy (meV/atom) | Largest shift (Å) |
| --- | --- | --- | --- | --- | --- | --- | --- | --- |
| +xx | 1.101 | 0.156 | 0.358 | −0.043 | 0.029 | 0.018 | 0.257 | 0.021 |
| −xx | −1.164 | −0.170 | −0.373 | 0.045 | −0.010 | −0.021 | 0.267 | 0.023 |
| +yy | 0.156 | 0.392 | 0.132 | −0.016 | 0.006 | −0.044 | 0.096 | 0.016 |
| −yy | −0.170 | −0.423 | −0.141 | 0.017 | −0.006 | 0.042 | 0.101 | 0.015 |
| +zz | 0.359 | 0.130 | 1.309 | 0.028 | 0.167 | 0.009 | 0.303 | 0.022 |
| −zz | −0.372 | −0.144 | −1.326 | −0.036 | −0.170 | −0.013 | 0.306 | 0.023 |
| +yz | −0.046 | −0.018 | 0.030 | 0.141 | 0.005 | 0.016 | 0.037 | 0.008 |
| −yz | 0.043 | 0.015 | −0.033 | −0.142 | −0.006 | −0.016 | 0.037 | 0.008 |
| +xz | 0.015 | 0.005 | 0.168 | 0.004 | 0.467 | −0.009 | 0.112 | 0.018 |
| −xz | −0.022 | −0.007 | −0.170 | −0.006 | −0.463 | 0.008 | 0.111 | 0.018 |
| +xy | 0.018 | −0.045 | 0.009 | 0.017 | −0.008 | 0.163 | 0.042 | 0.007 |
| −xy | −0.021 | 0.041 | −0.012 | −0.015 | 0.008 | −0.162 | 0.041 | 0.007 |

Each column of the stiffness is the difference between two such stresses over 0.012. So C₁₁ = (1.101 − (−1.164))/0.012 = 188.8 GPa. Making the matrix symmetric and giving it the relaxed structure's symmetry changes no entry by more than 0.1 GPa.

| C (GPa) | xx | yy | zz | yz | xz | xy |
| --- | --- | --- | --- | --- | --- | --- |
| xx | 188.8 | 27.2 | 60.9 | −7.4 | 3.1 | 3.2 |
| yy | 27.2 | 68.0 | 22.8 | −2.7 | 1.0 | −7.1 |
| zz | 60.9 | 22.8 | 219.5 | 5.3 | 28.1 | 1.8 |
| yz | −7.4 | −2.7 | 5.3 | 23.6 | 0.9 | 2.6 |
| xz | 3.1 | 1.0 | 28.1 | 0.9 | 77.5 | −1.4 |
| xy | 3.2 | −7.1 | 1.8 | 2.6 | −1.4 | 27.0 |

Its least eigenvalue is 21.4 GPa, so it resists every strain. Its inverse is the compliance S, and one over the sum of S's upper left nine entries is the static bulk modulus under even pressure, 54.5 GPa.

#### Grüneisen parameters

The force constants were calculated again in each of the twelve strained cells. A mode with eigenvector e and angular frequency ω then has γᵢ = −⟨e|∂D/∂εᵢ|e⟩/(2ω²) = −∂ln ω/∂εᵢ, where D is the dynamical matrix, and its volume parameter is the mean of γ along x, y and z. The optical modes at Γ are these. Modes within 0.005 THz share their mean. No separate long-range electric term is added to the phonons, so the splitting of longitudinal from transverse optical modes is missing at Γ and rough near it.

| Mode | THz | Mostly | γ xx | γ yy | γ zz | γ volume |
| --- | --- | --- | --- | --- | --- | --- |
| 4 | 2.47 | S 83% | 0.42 | −0.70 | −1.36 | −0.55 |
| 5 | 2.82 | O 41% | 1.86 | 0.03 | −1.62 | 0.09 |
| 6 | 3.12 | S 40% | 1.17 | 0.93 | −1.13 | 0.32 |
| 7 | 3.19 | O 65% | 4.72 | −0.17 | −2.15 | 0.80 |
| 8 | 3.74 | O 70% | 0.14 | 1.07 | 0.34 | 0.52 |
| 9 | 4.04 | S 62% | 1.21 | 0.84 | 0.26 | 0.77 |
| 10 | 4.29 | S 68% | 2.42 | 1.09 | 0.96 | 1.49 |
| 11 | 4.44 | O 47% | 0.92 | 0.33 | 1.48 | 0.91 |
| 12 | 4.75 | O 40% | 1.09 | 0.77 | 0.37 | 0.74 |
| 13 | 4.95 | O 86% | 0.82 | 0.56 | 1.89 | 1.09 |
| 14 | 5.21 | O 57% | 1.20 | 0.92 | 0.58 | 0.90 |
| 15 | 5.64 | O 44% | 0.66 | 1.12 | 0.91 | 0.89 |
| 16 | 5.88 | V 49% | 0.57 | 0.60 | −0.21 | 0.32 |
| 17 | 6.18 | V 48% | −0.31 | 0.35 | 0.23 | 0.09 |
| 18 | 6.71 | O 63% | 0.43 | 0.85 | 0.18 | 0.49 |
| 19 | 6.82 | O 67% | 0.47 | 0.41 | 1.16 | 0.68 |
| 20 | 6.91 | S 44% | 0.73 | 0.98 | 0.64 | 0.78 |
| 21 | 7.28 | O 49% | 0.67 | 0.78 | −0.13 | 0.44 |
| 22 | 7.59 | S 60% | 1.77 | 0.66 | 0.33 | 0.92 |
| 23 | 7.87 | O 44% | 2.00 | 0.64 | 0.91 | 1.18 |
| 24 | 8.02 | O 47% | 0.46 | 0.68 | 0.01 | 0.38 |
| 25 | 8.08 | O 33% | 0.54 | 0.66 | 0.59 | 0.60 |
| 26 | 8.29 | S 84% | 0.45 | 1.14 | 0.88 | 0.82 |
| 27 | 8.49 | O 65% | 0.17 | 0.60 | −0.08 | 0.23 |
| 28 | 8.82 | O 71% | 1.39 | 0.30 | 0.88 | 0.85 |
| 29 | 9.41 | S 57% | 0.48 | 1.22 | 0.71 | 0.80 |
| 30 | 9.55 | O 71% | 0.51 | 0.09 | −0.51 | 0.03 |
| 31 | 9.62 | V 43% | 1.10 | 0.22 | 0.43 | 0.58 |
| 32 | 9.73 | V 77% | 2.89 | −0.01 | 1.85 | 1.58 |
| 33 | 9.92 | S 51% | 0.41 | 1.18 | 0.61 | 0.73 |
| 34 | 10.09 | V 53% | 1.63 | 0.23 | 0.67 | 0.84 |
| 35 | 10.55 | O 56% | 0.39 | 0.43 | −0.13 | 0.23 |
| 36 | 11.11 | V 55% | 0.35 | 0.38 | 0.23 | 0.32 |
| 37 | 11.46 | O 76% | 0.33 | 0.89 | 0.56 | 0.59 |
| 38 | 11.67 | O 82% | 0.43 | 0.82 | 0.50 | 0.58 |
| 39 | 12.64 | O 76% | 0.12 | 0.61 | 0.15 | 0.29 |
| 40 | 12.73 | O 80% | 0.23 | 0.73 | 0.04 | 0.33 |
| 41 | 13.16 | O 70% | 0.90 | 0.27 | 1.52 | 0.90 |
| 42 | 13.41 | O 84% | 0.99 | 0.47 | 0.99 | 0.81 |
| 43 | 14.03 | O 72% | 0.84 | 0.29 | 1.99 | 1.04 |
| 44 | 14.38 | O 61% | 0.68 | 0.33 | 2.10 | 1.04 |
| 45 | 15.17 | O 80% | 0.70 | 0.09 | 0.86 | 0.55 |
| 46 | 15.46 | O 86% | 0.85 | 0.03 | 0.66 | 0.51 |
| 47 | 16.91 | S 83% | 0.06 | 0.13 | 0.38 | 0.19 |
| 48 | 17.43 | O 63% | 0.54 | 0.10 | 0.58 | 0.41 |
| 49 | 17.66 | O 70% | 1.06 | 0.16 | 0.55 | 0.59 |
| 50 | 17.87 | S 96% | 0.09 | 0.15 | 0.33 | 0.19 |
| 51 | 17.96 | O 75% | 0.38 | −0.02 | 0.63 | 0.33 |
| 52 | 18.00 | O 68% | 0.49 | 0.04 | 0.70 | 0.41 |
| 53 | 19.51 | O 78% | 0.68 | 0.05 | 0.50 | 0.41 |
| 54 | 19.71 | O 82% | 0.61 | 0.05 | 0.59 | 0.42 |
| 55 | 20.54 | B 73% | −0.26 | −0.12 | 0.13 | −0.08 |
| 56 | 20.91 | B 66% | −0.10 | −0.19 | 0.13 | −0.05 |
| 57 | 21.49 | B 68% | 0.09 | −0.20 | 0.00 | −0.04 |
| 58 | 22.02 | B 68% | 0.25 | −0.19 | 0.07 | 0.04 |
| 59 | 25.53 | O 81% | 0.66 | 0.05 | 0.54 | 0.42 |
| 60 | 26.27 | O 81% | 0.65 | 0.07 | 0.54 | 0.42 |
| 61 | 26.94 | O 79% | −0.22 | −0.07 | −0.30 | −0.20 |
| 62 | 27.01 | O 77% | −0.15 | −0.07 | −0.28 | −0.17 |
| 63 | 29.33 | O 73% | 0.77 | 0.10 | 0.78 | 0.55 |
| 64 | 29.40 | O 72% | 0.71 | 0.06 | 0.84 | 0.53 |
| 65 | 35.90 | B 65% | 0.57 | 0.06 | 0.76 | 0.47 |
| 66 | 36.41 | B 64% | 0.52 | 0.08 | 0.73 | 0.44 |
| 67 | 36.99 | B 72% | 0.74 | 0.14 | 0.95 | 0.61 |
| 68 | 37.73 | B 71% | 0.72 | 0.13 | 0.84 | 0.56 |
| 69 | 40.75 | O 53% | 0.53 | 0.28 | 0.45 | 0.42 |
| 70 | 41.02 | B 53% | 0.54 | 0.25 | 0.36 | 0.38 |
| 71 | 41.19 | B 65% | 0.44 | 0.13 | 0.48 | 0.35 |
| 72 | 41.42 | B 71% | 0.48 | 0.11 | 0.43 | 0.34 |

Over the whole mesh, with the branches numbered by frequency at each wave vector:

| Branch | Range (THz) | Mean γ | Its standard deviation | Heat capacity at 300 K (k) | Mostly |
| --- | --- | --- | --- | --- | --- |
| 1 | 0.47 to 2.22 | −0.34 | 1.28 | 0.993 | S 47% |
| 2 | 0.50 to 2.55 | 0.20 | 0.84 | 0.990 | S 47% |
| 3 | 0.81 to 2.97 | 0.29 | 0.83 | 0.987 | S 44% |
| 4 | 1.96 to 3.18 | 0.20 | 0.62 | 0.983 | S 48% |
| 5 | 2.61 to 3.46 | 0.42 | 0.45 | 0.979 | S 42% |
| 6 | 2.96 to 3.73 | 0.49 | 0.53 | 0.976 | O 42% |
| 7 | 3.20 to 3.96 | 0.72 | 0.42 | 0.972 | O 39% |
| 8 | 3.45 to 4.37 | 0.73 | 0.40 | 0.968 | S 39% |
| 9 | 3.61 to 4.58 | 0.78 | 0.46 | 0.964 | O 43% |
| 10 | 4.11 to 4.87 | 1.01 | 0.51 | 0.958 | O 57% |
| 11 | 4.51 to 5.10 | 0.91 | 0.39 | 0.952 | O 50% |
| 12 | 4.70 to 5.30 | 0.79 | 0.32 | 0.948 | O 49% |
| 13 | 4.92 to 5.55 | 0.75 | 0.28 | 0.943 | O 50% |
| 14 | 5.16 to 5.89 | 0.78 | 0.26 | 0.938 | O 41% |
| 15 | 5.54 to 6.27 | 0.76 | 0.32 | 0.929 | O 47% |
| 16 | 5.79 to 6.48 | 0.72 | 0.32 | 0.924 | O 47% |
| 17 | 5.91 to 6.78 | 0.68 | 0.39 | 0.917 | O 45% |
| 18 | 6.48 to 6.99 | 0.66 | 0.25 | 0.909 | O 54% |
| 19 | 6.62 to 7.12 | 0.70 | 0.23 | 0.904 | O 54% |
| 20 | 6.87 to 7.37 | 0.70 | 0.21 | 0.898 | O 54% |
| 21 | 7.14 to 7.57 | 0.60 | 0.19 | 0.892 | O 47% |
| 22 | 7.43 to 7.86 | 0.59 | 0.16 | 0.886 | S 58% |
| 23 | 7.57 to 8.00 | 0.68 | 0.21 | 0.880 | S 46% |
| 24 | 7.77 to 8.28 | 0.60 | 0.17 | 0.873 | S 41% |
| 25 | 8.05 to 8.52 | 0.58 | 0.14 | 0.867 | S 43% |
| 26 | 8.24 to 8.67 | 0.55 | 0.13 | 0.862 | S 43% |
| 27 | 8.44 to 8.86 | 0.54 | 0.15 | 0.856 | O 47% |
| 28 | 8.66 to 9.02 | 0.70 | 0.11 | 0.849 | O 55% |
| 29 | 8.91 to 9.41 | 0.83 | 0.22 | 0.836 | V 36% |
| 30 | 9.29 to 9.65 | 0.74 | 0.23 | 0.829 | O 44% |
| 31 | 9.44 to 9.90 | 0.91 | 0.27 | 0.823 | V 44% |
| 32 | 9.59 to 10.05 | 0.87 | 0.34 | 0.817 | V 40% |
| 33 | 9.82 to 10.54 | 0.60 | 0.30 | 0.806 | V 46% |
| 34 | 10.04 to 10.82 | 0.53 | 0.25 | 0.799 | V 49% |
| 35 | 10.37 to 11.30 | 0.43 | 0.12 | 0.786 | V 45% |
| 36 | 10.59 to 11.48 | 0.31 | 0.06 | 0.776 | V 45% |
| 37 | 11.10 to 11.88 | 0.44 | 0.07 | 0.759 | O 75% |
| 38 | 11.16 to 11.99 | 0.51 | 0.08 | 0.754 | O 74% |
| 39 | 11.97 to 12.68 | 0.45 | 0.08 | 0.734 | O 77% |
| 40 | 12.21 to 12.90 | 0.40 | 0.09 | 0.724 | O 77% |
| 41 | 12.99 to 13.37 | 0.83 | 0.03 | 0.699 | O 76% |
| 42 | 13.33 to 13.92 | 0.75 | 0.05 | 0.683 | O 74% |
| 43 | 13.91 to 14.50 | 1.00 | 0.13 | 0.663 | O 71% |
| 44 | 14.25 to 14.98 | 0.94 | 0.09 | 0.650 | O 65% |
| 45 | 14.93 to 15.44 | 0.59 | 0.09 | 0.625 | O 82% |
| 46 | 15.25 to 15.83 | 0.49 | 0.05 | 0.611 | O 85% |
| 47 | 16.80 to 17.05 | 0.22 | 0.06 | 0.559 | S 78% |
| 48 | 16.98 to 17.61 | 0.41 | 0.09 | 0.548 | O 61% |
| 49 | 17.07 to 17.83 | 0.42 | 0.10 | 0.541 | O 66% |
| 50 | 17.48 to 17.92 | 0.28 | 0.05 | 0.533 | O 56% |
| 51 | 17.64 to 18.07 | 0.26 | 0.08 | 0.528 | S 48% |
| 52 | 17.81 to 18.12 | 0.34 | 0.06 | 0.524 | O 62% |
| 53 | 19.51 to 19.70 | 0.34 | 0.05 | 0.466 | O 75% |
| 54 | 19.70 to 20.38 | 0.37 | 0.03 | 0.454 | O 77% |
| 55 | 20.47 to 20.86 | −0.05 | 0.03 | 0.434 | B 68% |
| 56 | 20.76 to 21.26 | −0.02 | 0.03 | 0.423 | B 66% |
| 57 | 21.37 to 21.87 | −0.05 | 0.03 | 0.405 | B 69% |
| 58 | 21.92 to 22.28 | 0.07 | 0.02 | 0.388 | B 64% |
| 59 | 25.43 to 25.86 | 0.43 | 0.01 | 0.288 | O 80% |
| 60 | 25.83 to 26.28 | 0.41 | 0.01 | 0.277 | O 80% |
| 61 | 26.95 to 27.15 | −0.15 | 0.02 | 0.254 | O 77% |
| 62 | 26.97 to 27.22 | −0.17 | 0.02 | 0.253 | O 78% |
| 63 | 28.91 to 29.54 | 0.57 | 0.01 | 0.207 | O 72% |
| 64 | 29.40 to 30.74 | 0.50 | 0.05 | 0.196 | O 76% |
| 65 | 35.91 to 36.57 | 0.46 | 0.02 | 0.102 | B 66% |
| 66 | 36.16 to 36.80 | 0.44 | 0.02 | 0.100 | B 65% |
| 67 | 36.88 to 37.93 | 0.60 | 0.01 | 0.092 | B 72% |
| 68 | 37.72 to 39.60 | 0.51 | 0.04 | 0.080 | B 71% |
| 69 | 40.74 to 41.17 | 0.40 | 0.02 | 0.062 | B 51% |
| 70 | 40.92 to 41.24 | 0.37 | 0.01 | 0.060 | B 59% |
| 71 | 41.18 to 42.03 | 0.36 | 0.02 | 0.057 | B 67% |
| 72 | 41.41 to 42.76 | 0.32 | 0.03 | 0.054 | B 59% |

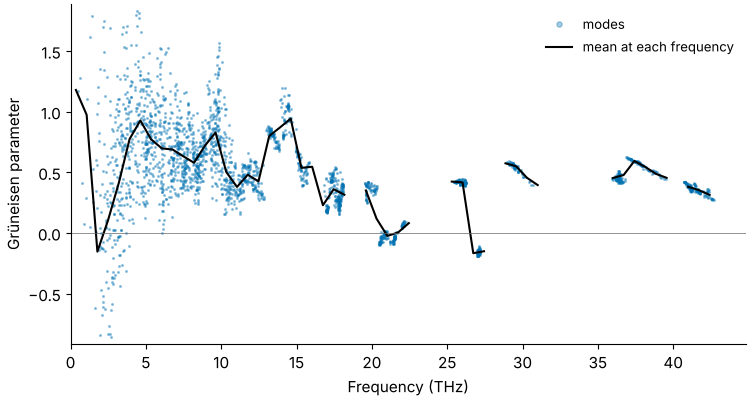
The volume Grüneisen parameters of 2,500 modes of S15 picked at random from the mesh, of which 33 lie outside the plot. A positive one softens as the crystal swells. Modes with a negative one hold 7.9% of the heat capacity at 300 K.

#### Expansion to first order

Warming at a fixed cell builds up a thermal pressure, positive in compression, whose slope with temperature is Σ c·γᵢ/V over the modes, where c is a mode's heat capacity. Letting the cell yield turns that into α = S·Σ c·γ/V. At 300 K, Cv = 1.9690 k per atom and V = 12.355 Å³ per atom, so Cv/V = 2.2003 MPa/K.

| Direction | γ, weighted by heat capacity | Thermal pressure's slope (MPa/K) | α (10⁻⁶/K) |
| --- | --- | --- | --- |
| xx | 0.829 | 1.824 | 6.52 |
| yy | 0.484 | 1.065 | 14.08 |
| zz | 0.343 | 0.755 | 1.30 |
| yz | −0.158 | −0.348 | −13.11 |
| xz | −0.248 | −0.546 | −7.50 |
| xy | 0.173 | 0.382 | 17.85 |

The first three add up to a volume coefficient of 21.9×10⁻⁶/K, and the shears are engineering strains. The tensor's principal values are −1.5, 0.7, 22.7×10⁻⁶/K. Zero-point motion alone swells the static cell by 0.69% in volume. The heat capacity at constant pressure adds T·V·α·C·α, which is 0.0116 k per atom at 300 K.

| T (K) | γ = αBV/Cv | α along a (10⁻⁶/K) | along b | along c | α volume | Volume over the static one (%) | Cp (J/(K mol of atoms)) |
| --- | --- | --- | --- | --- | --- | --- | --- |
| 30 | 0.680 | −0.53 | 0.78 | −0.50 | 1.29 | 0.687 | 0.768 |
| 40 | 0.659 | −0.84 | 1.42 | −0.57 | 2.36 | 0.689 | 1.452 |
| 50 | 0.661 | −1.09 | 2.09 | −0.36 | 3.63 | 0.692 | 2.228 |
| 75 | 0.665 | −1.48 | 3.70 | 0.83 | 7.10 | 0.706 | 4.332 |
| 100 | 0.658 | −1.63 | 5.05 | 2.29 | 10.37 | 0.728 | 6.404 |
| 125 | 0.644 | −1.61 | 6.12 | 3.60 | 13.13 | 0.757 | 8.287 |
| 150 | 0.628 | −1.50 | 6.96 | 4.64 | 15.35 | 0.793 | 9.949 |
| 200 | 0.594 | −1.16 | 8.14 | 6.04 | 18.50 | 0.878 | 12.684 |
| 250 | 0.565 | −0.78 | 8.90 | 6.83 | 20.52 | 0.976 | 14.800 |
| 300 | 0.543 | −0.43 | 9.40 | 7.28 | 21.90 | 1.082 | 16.468 |
| 350 | 0.525 | −0.12 | 9.75 | 7.55 | 22.89 | 1.194 | 17.807 |
| 400 | 0.512 | 0.15 | 10.00 | 7.72 | 23.64 | 1.311 | 18.896 |
| 450 | 0.501 | 0.39 | 10.19 | 7.83 | 24.23 | 1.430 | 19.790 |
| 500 | 0.493 | 0.59 | 10.33 | 7.91 | 24.69 | 1.553 | 20.529 |
| 600 | 0.481 | 0.91 | 10.53 | 8.01 | 25.38 | 1.803 | 21.664 |
| 700 | 0.473 | 1.14 | 10.66 | 8.07 | 25.86 | 2.060 | 22.477 |
| 800 | 0.467 | 1.31 | 10.75 | 8.10 | 26.19 | 2.320 | 23.076 |
| 900 | 0.464 | 1.44 | 10.81 | 8.13 | 26.44 | 2.583 | 23.531 |
| 1000 | 0.461 | 1.53 | 10.86 | 8.14 | 26.63 | 2.849 | 23.886 |

Under 30 K the mesh is too coarse for the few modes that count.

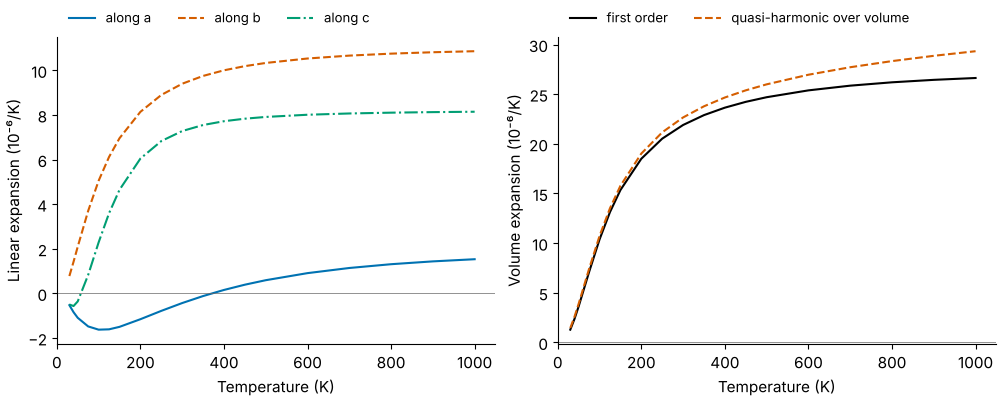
The coefficients of thermal expansion of S15, along the conventional cell's axes to first order (left) and of its volume (right). The quasi-harmonic curve ends where its least free energy leaves the volumes in the fit, or at 1,000 K.

#### The quasi-harmonic approximation over volume

At each of these volumes the cell's shape and the atoms were relaxed in the static potential, and the phonons were calculated again. Energies are in meV per atom, the static one being measured from the static minimum.

| Change (%) | Volume (Å³/atom) | Static energy | Static pressure (GPa) | Lowest mode (THz) | Mean (THz) | Phonons' free energy at 0 K | 300 K | 600 K | 900 K | In the fit |
| --- | --- | --- | --- | --- | --- | --- | --- | --- | --- | --- |
| −3.5 | 11.923 | 2.92 | 2.298 | 0.50 | 15.188 | 94.22 | 72.25 | 0.84 | −104.46 | yes |
| −2.0 | 12.108 | 0.90 | 1.216 | 0.49 | 15.106 | 93.71 | 71.51 | −0.36 | −106.17 | yes |
| −1.0 | 12.232 | 0.22 | 0.577 | 0.47 | 15.054 | 93.39 | 71.02 | −1.17 | −107.32 | yes |
| 0.0 | 12.355 | 0.00 | 0.000 | 0.47 | 15.006 | 93.09 | 70.56 | −1.94 | −108.42 | yes |
| 1.0 | 12.479 | 0.20 | −0.515 | 0.47 | 14.961 | 92.81 | 70.11 | −2.68 | −109.49 | yes |
| 2.0 | 12.602 | 0.78 | −0.975 | 0.45 | 14.920 | 92.56 | 69.69 | −3.39 | −110.51 | yes |
| 3.5 | 12.788 | 2.26 | −1.566 | 0.43 | 14.863 | 92.20 | 69.09 | −4.43 | −112.00 | yes |
| 5.0 | 12.973 | 4.36 | −2.050 | 0.39 | 14.812 | 91.89 | 68.54 | −5.37 | −113.37 | yes |
| 7.0 | 13.220 | 7.93 | −2.559 | 0.38 | 14.753 | 91.52 | 67.85 | −6.57 | −115.10 | yes |
| 9.5 | 13.529 | 13.35 | −3.041 | 0.35 | 14.690 | 91.13 | 67.11 | −7.89 | −117.02 | yes |

The static energy is fitted by a third-order Birch–Murnaghan curve, which gives the calculated pressures within 0.03 GPa, and the phonons' free energy by a parabola, which misses it at 300 K by at most 0.010 meV per atom. Their sum F is least at the equilibrium volume. There B = V·∂²F/∂V², α = (∂s/∂V)/B with s the entropy, and Cp = Cv + T·V·B·α².

| T (K) | Volume (Å³/atom) | B (GPa) | α volume (10⁻⁶/K) | The same to first order | Cp (J/(K mol of atoms)) |
| --- | --- | --- | --- | --- | --- |
| 0 | 12.4397 | 52.9 | 0.0 | 0.0 | 0.000 |
| 50 | 12.4405 | 52.8 | 3.9 | 3.6 | 2.246 |
| 75 | 12.4425 | 52.7 | 7.4 | 7.1 | 4.357 |
| 100 | 12.4453 | 52.5 | 10.7 | 10.4 | 6.431 |
| 125 | 12.4489 | 52.4 | 13.5 | 13.1 | 8.311 |
| 150 | 12.4537 | 52.2 | 15.8 | 15.3 | 9.970 |
| 200 | 12.4645 | 51.8 | 19.0 | 18.5 | 12.694 |
| 250 | 12.4770 | 51.4 | 21.2 | 20.5 | 14.800 |
| 300 | 12.4906 | 51.0 | 22.7 | 21.9 | 16.459 |
| 350 | 12.5051 | 50.5 | 23.8 | 22.9 | 17.789 |
| 400 | 12.5204 | 50.1 | 24.7 | 23.6 | 18.870 |
| 450 | 12.5360 | 49.6 | 25.4 | 24.2 | 19.755 |
| 500 | 12.5521 | 49.2 | 26.0 | 24.7 | 20.487 |
| 600 | 12.5854 | 48.2 | 27.0 | 25.4 | 21.605 |
| 700 | 12.6199 | 47.3 | 27.7 | 25.9 | 22.401 |
| 800 | 12.6553 | 46.4 | 28.3 | 26.2 | 22.984 |
| 900 | 12.6918 | 45.5 | 28.9 | 26.4 | 23.423 |
| 1000 | 12.7288 | 44.6 | 29.3 | 26.6 | 23.762 |

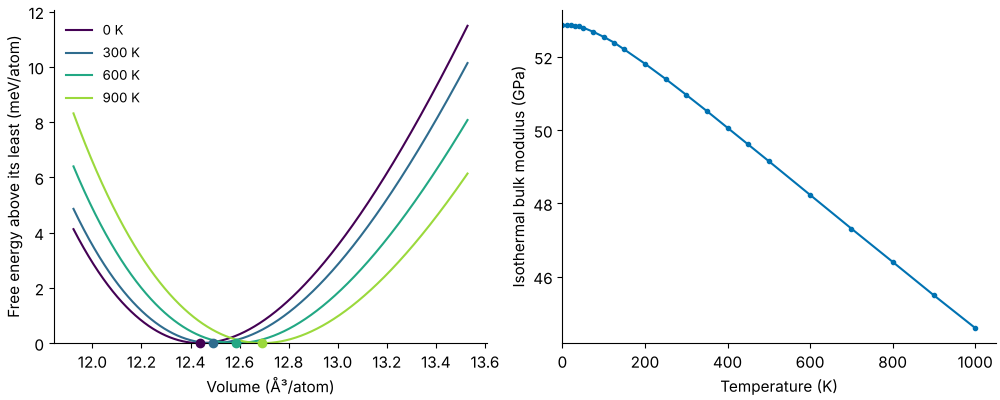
The fitted quasi-harmonic free energy of S15 against volume, each curve measured from its own lowest value, with a dot on each minimum that lies inside the range (left). The bulk modulus is the curvature at the minimum (right).

#### Error bars

The first-order calculation was repeated with a supercell of 1464 atoms, a mesh of 8×8×6 and strains of ±1.0%. Its lowest mode is 0.53 THz. At 300 K the two runs give the following.

| Run | α along a (10⁻⁶/K) | along b | along c | α volume | γ = αBV/Cv | Static B (GPa) | Cp (J/(K mol of atoms)) | Entropy (J/(K mol of atoms)) |
| --- | --- | --- | --- | --- | --- | --- | --- | --- |
| Main | −0.43 | 9.40 | 7.28 | 21.90 | 0.54 | 54.53 | 16.47 | 16.23 |
| Repeated | −0.42 | 9.50 | 7.03 | 21.86 | 0.54 | 54.62 | 16.47 | 16.23 |

The fit over volume was repeated without an outer volume.

| Fit | B (GPa) | α volume (10⁻⁶/K) |
| --- | --- | --- |
| All volumes | 50.96 | 22.66 |
| Without the smallest | 50.95 | 22.89 |
| Without the largest | 50.98 | 22.66 |

| Value | Source | Arithmetic | Change |
| --- | --- | --- | --- |
| Volume expansion, first order (10⁻⁶/K) | supercell, mesh and strain | 21.86 − 21.90 | −0.04 |
| Volume expansion, first order (10⁻⁶/K) | the two theories | 22.66 − 21.90 | 0.76 |
| Volume expansion, quasi-harmonic over volume (10⁻⁶/K) | the two theories | 21.90 − 22.66 | −0.76 |
| Volume expansion, quasi-harmonic over volume (10⁻⁶/K) | the fit's range | 22.89 − 22.66 | 0.23 |
| Grüneisen parameter, αBV/Cv | supercell, mesh and strain | 0.54 − 0.54 | 0.00 |
| Grüneisen parameter, αBV/Cv | the two theories | 0.76 × 0.0248, which is BV/Cv in 10⁶ K | 0.02 |
| Cp (J/(K mol of atoms)) | supercell, mesh and strain | 16.47 − 16.47 | 0.00 |
| Cp (J/(K mol of atoms)) | the expansion's bar | 2 × 0.76/24.82 × 0.10, which is Cp − Cv; 24.82 is the sum of the principal expansions without their signs | 0.01 |
| Vibrational entropy (J/(K mol of atoms)) | supercell, mesh and strain | 16.23 − 16.23 | 0.00 |
| Static bulk modulus (GPa) | supercell, mesh and strain | 54.62 − 54.53 | 0.09 |
| Bulk modulus, quasi-harmonic over volume (GPa) | the fit's range | 50.98 − 50.96 | 0.02 |

A value's bar is the root of the sum of the squares of its changes, and at least one in the last place that is printed.

### The polymorph's values

| At 300 K | Value | Error bar | The bar covers |
| --- | --- | --- | --- |
| Volume expansion, first order (10⁻⁶/K) | 21.9 | ±0.8 | supercell, mesh and strain; the two theories |
| Volume expansion, quasi-harmonic over volume (10⁻⁶/K) | 22.7 | ±0.8 | the two theories; the fit's range |
| Grüneisen parameter, αBV/Cv | 0.54 | ±0.02 | supercell, mesh and strain; the two theories |
| Cp (J/(K mol of atoms)) | 16.47 | ±0.01 | supercell, mesh and strain; the expansion's bar |
| Vibrational entropy (J/(K mol of atoms)) | 16.23 | ±0.01 | supercell, mesh and strain |
| Static bulk modulus (GPa) | 54.5 | ±0.1 | supercell, mesh and strain |
| Bulk modulus, quasi-harmonic over volume (GPa) | 51.0 | ±0.1 | the fit's range |
| Cp (J/(g K)) | 0.697 | ±0.001 | supercell, mesh and strain; the expansion's bar |
| Debye temperature of the hot limit, from the mean square frequency (K) | 1155 | not calculated | nothing |

The linear expansion of S15 at 300 K, to first order and in 10⁻⁶/K, is:

| Run | Along a | Along b | Along c | Least principal value | Middle | Greatest |
| --- | --- | --- | --- | --- | --- | --- |
| Main | −0.4 | 9.4 | 7.3 | −1.5 | 0.7 | 22.7 |
| Repeated with other settings | −0.4 | 9.5 | 7.0 | −1.7 | 0.5 | 23.0 |

No bar covers anharmonicity beyond the quasi-harmonic level or the functional's error. For these phonons DFT's structure of S15 was relaxed afresh in the learned potential, which changed it by −0.9% in volume and up to 0.70 Å in an atom's place. The phonons are those of the result, which can differ from the search's structure too. The potential has no spins, so magnetic order, its heat capacity and its coupling to the lattice are left out. No separate long-range electric term is added to the phonons, so the splitting of longitudinal from transverse optical modes is missing at Γ and rough near it. Values above room temperature assume that the phase survives.

## Thermal conductivity of the lattice of polymorph S15

The phonons here are calculated in the learned interatomic potential that was used for the structure search.

Phonons carry heat in two ways. Each mode travels as a particle until it is scattered, which gives κ = Σ c·v·v·τ/V from its heat capacity c, group velocity v and lifetime τ. Where branches lie closer together than their widths, heat also passes between them like a wave. That second part, the coherence, comes from the terms of the Green–Kubo formula that join two different branches at one wave vector, each weighted by a Lorentzian of their difference in frequency with the sum of their widths. It is negligible in simple crystals, but its share grows with temperature, and it can dominate in large or soft cells. Both need the modes' widths, and so the cubic part of the energy.

### Polymorph S15

The structure (24 atoms in the primitive cell) is at rest in the potential, and its harmonic constants come from a supercell of 3120 atoms.

#### How anharmonic it is

Six supercells were drawn at each temperature from the harmonic phonons' own distribution of displacements, with zero-point motion and without modes under 0.3 THz. The measure is the rms of the force that the harmonic constants miss, over the rms of the whole force. The test's supercell is smaller than the phonons', and has harmonic constants of its own. Perturbation theory is taken here to be rough where that passes 0.4.

| T (K) | All atoms | B | O | S | V |
| --- | --- | --- | --- | --- | --- |
| 100 | 0.202 | 0.207 | 0.201 | 0.165 | 0.201 |
| 300 | 0.256 | 0.256 | 0.266 | 0.231 | 0.227 |
| 600 | 0.337 | 0.315 | 0.354 | 0.341 | 0.320 |

#### Third-order force constants

Each atom of the primitive cell was moved by ±0.03 Å along each axis, together with each atom within 5.17 Å of it, in a supercell of 144 atoms. That took 41,256 supercells. From the force F on a third atom, Φ = −[F(+,+) − F(+,−) − F(−,+) + F(−,−)]/(4h²), where h is the step. The constants were kept for the 28,494 ordered sets of three atoms, the first in the primitive cell, that all lie within that range of one another. They should not depend on the order of the three, and averaging over the orders changed them by 0.33%. They should also sum to zero over any one atom, since moving the whole crystal costs nothing. The cut-off breaks that rule slightly, and restoring it changed them by 0.90%.

#### Widths

A mode decays into two others, or merges with one, at a rate given by the golden rule, and its width is that rate over 2π. The sum runs over a mesh of 245 wave vectors, of which 123 are distinct, with tetrahedra for the conservation of energy. Natural isotopes add a width that doesn't depend on temperature. Widths here are full widths in THz, and a lifetime is τ = 1/(2π × width). These are the optical modes at Γ. The rule fails for a mode that is wider than its frequency, and overstates the isotopes' width in a flat branch. No separate long-range electric term is added to the phonons, so the splitting of longitudinal from transverse optical modes is missing at Γ and rough near it.

| Mode | THz | Width at 100 K | 300 K | 600 K | From isotopes | Lifetime at 300 K (ps) |
| --- | --- | --- | --- | --- | --- | --- |
| 4 | 2.47 | 0.0682 | 0.2671 | 0.5522 | 0.0005 | 0.595 |
| 5 | 2.82 | 0.0155 | 0.0658 | 0.1379 | 0.0003 | 2.41 |
| 6 | 3.12 | 0.0143 | 0.0606 | 0.1270 | 0.0003 | 2.62 |
| 7 | 3.19 | 0.0283 | 0.1257 | 0.2655 | 0.0003 | 1.26 |
| 8 | 3.74 | 0.0303 | 0.1133 | 0.2351 | 0.0002 | 1.40 |
| 9 | 4.04 | 0.0141 | 0.0620 | 0.1310 | 0.0004 | 2.55 |
| 10 | 4.29 | 0.0469 | 0.1605 | 0.3276 | 0.0004 | 0.989 |
| 11 | 4.44 | 0.1922 | 0.5993 | 1.2132 | 0.0001 | 0.266 |
| 12 | 4.75 | 0.0451 | 0.1567 | 0.3228 | 0.0001 | 1.01 |
| 13 | 4.95 | 0.0358 | 0.1535 | 0.3276 | 0.0003 | 1.03 |
| 14 | 5.21 | 0.1328 | 0.3965 | 0.7985 | 0.0002 | 0.401 |
| 15 | 5.64 | 0.0584 | 0.1893 | 0.3874 | 0.0004 | 0.839 |
| 16 | 5.88 | 0.0343 | 0.1184 | 0.2454 | 0.0002 | 1.34 |
| 17 | 6.18 | 0.0324 | 0.1237 | 0.2622 | 0.0003 | 1.28 |
| 18 | 6.71 | 0.0499 | 0.1667 | 0.3427 | 0.0005 | 0.952 |
| 19 | 6.82 | 0.0860 | 0.2518 | 0.5096 | 0.0008 | 0.630 |
| 20 | 6.91 | 0.0427 | 0.1461 | 0.3017 | 0.0010 | 1.08 |
| 21 | 7.28 | 0.0806 | 0.2523 | 0.5161 | 0.0009 | 0.628 |
| 22 | 7.59 | 0.0528 | 0.1730 | 0.3588 | 0.0091 | 0.874 |
| 23 | 7.87 | 0.0655 | 0.2116 | 0.4394 | 0.0016 | 0.746 |
| 24 | 8.02 | 0.0626 | 0.1888 | 0.3863 | 0.0009 | 0.839 |
| 25 | 8.08 | 0.0401 | 0.1306 | 0.2717 | 0.0028 | 1.19 |
| 26 | 8.29 | 0.0201 | 0.0615 | 0.1269 | 0.0050 | 2.39 |
| 27 | 8.49 | 0.0435 | 0.1397 | 0.2894 | 0.0032 | 1.11 |
| 28 | 8.82 | 0.0858 | 0.2629 | 0.5412 | 0.0016 | 0.602 |
| 29 | 9.41 | 0.0609 | 0.1805 | 0.3678 | 0.0035 | 0.865 |
| 30 | 9.55 | 0.0692 | 0.1865 | 0.3764 | 0.0017 | 0.845 |
| 31 | 9.62 | 0.0435 | 0.1240 | 0.2543 | 0.0013 | 1.27 |
| 32 | 9.73 | 0.0484 | 0.1418 | 0.2922 | 0.0003 | 1.12 |
| 33 | 9.92 | 0.0375 | 0.1133 | 0.2330 | 0.0024 | 1.38 |
| 34 | 10.09 | 0.0613 | 0.1740 | 0.3533 | 0.0003 | 0.913 |
| 35 | 10.55 | 0.0502 | 0.1399 | 0.2848 | 0.0007 | 1.13 |
| 36 | 11.11 | 0.0437 | 0.1160 | 0.2334 | 0.0003 | 1.37 |
| 37 | 11.46 | 0.1080 | 0.2880 | 0.5831 | 0.0036 | 0.546 |
| 38 | 11.67 | 0.1064 | 0.2927 | 0.6024 | 0.0044 | 0.536 |
| 39 | 12.64 | 0.0833 | 0.2121 | 0.4290 | 0.0018 | 0.744 |
| 40 | 12.73 | 0.0898 | 0.2479 | 0.5113 | 0.0011 | 0.639 |
| 41 | 13.16 | 0.1324 | 0.3533 | 0.7145 | 0.0032 | 0.446 |
| 42 | 13.41 | 0.1317 | 0.3077 | 0.6105 | 0.0013 | 0.515 |
| 43 | 14.03 | 0.1252 | 0.3067 | 0.6182 | 0.0019 | 0.516 |
| 44 | 14.38 | 0.0766 | 0.2536 | 0.5864 | 0.0095 | 0.605 |
| 45 | 15.17 | 0.1001 | 0.2460 | 0.5052 | 0.0048 | 0.635 |
| 46 | 15.46 | 0.1300 | 0.3086 | 0.6266 | 0.0036 | 0.510 |
| 47 | 16.91 | 0.0592 | 0.1093 | 0.2061 | 0.0056 | 1.38 |
| 48 | 17.43 | 0.2131 | 0.4405 | 0.8486 | 0.0163 | 0.348 |
| 49 | 17.66 | 0.2198 | 0.4380 | 0.8322 | 0.0124 | 0.353 |
| 50 | 17.87 | 0.0641 | 0.1122 | 0.2057 | 0.0906 | 0.784 |
| 51 | 17.96 | 0.1066 | 0.2144 | 0.4113 | 0.0186 | 0.683 |
| 52 | 18.00 | 0.1277 | 0.2432 | 0.4558 | 0.0263 | 0.591 |
| 53 | 19.51 | 0.1690 | 0.3375 | 0.6577 | 0.0001 | 0.471 |
| 54 | 19.71 | 0.1948 | 0.3695 | 0.7063 | 0.0061 | 0.424 |
| 55 | 20.54 | 0.0747 | 0.1361 | 0.2875 | 0.6508 | 0.202 |
| 56 | 20.91 | 0.0648 | 0.1315 | 0.2977 | 0.6212 | 0.211 |
| 57 | 21.49 | 0.0588 | 0.1013 | 0.1965 | 0.8965 | 0.159 |
| 58 | 22.02 | 0.0590 | 0.1340 | 0.2756 | 0.7893 | 0.172 |
| 59 | 25.53 | 0.2946 | 0.4283 | 0.7412 | 0.0346 | 0.344 |
| 60 | 26.27 | 0.3896 | 0.5286 | 0.8906 | 0.0039 | 0.299 |
| 61 | 26.94 | 0.0436 | 0.0701 | 0.1252 | 0.0000 | 2.27 |
| 62 | 27.01 | 0.0664 | 0.1002 | 0.1775 | 0.1348 | 0.677 |
| 63 | 29.33 | 0.2518 | 0.3590 | 0.6156 | 0.1716 | 0.300 |
| 64 | 29.40 | 0.2706 | 0.3954 | 0.6847 | 0.1083 | 0.316 |
| 65 | 35.90 | 0.1300 | 0.2568 | 0.4966 | 0.0000 | 0.620 |
| 66 | 36.41 | 0.1401 | 0.2932 | 0.5741 | 1.9297 | 0.0716 |
| 67 | 36.99 | 0.1879 | 0.2846 | 0.4908 | 1.5337 | 0.0875 |
| 68 | 37.73 | 0.2652 | 0.3624 | 0.5902 | 0.5067 | 0.183 |
| 69 | 40.75 | 0.2434 | 0.4060 | 0.6956 | 1.1988 | 0.0992 |
| 70 | 41.02 | 0.2566 | 0.4079 | 0.6833 | 1.3455 | 0.0908 |
| 71 | 41.19 | 0.1144 | 0.1733 | 0.2851 | 2.6096 | 0.0572 |
| 72 | 41.42 | 0.3375 | 0.4818 | 0.7715 | 0.7789 | 0.126 |

Over the whole mesh at 300 K, with the branches numbered by frequency and the means weighted by heat capacity:

| Branch | Mean THz | Heat capacity (kJ/(m³ K)) | Mean speed (km/s) | Mean width (THz) | Particle conductivity (mW/(m K)) |
| --- | --- | --- | --- | --- | --- |
| 1 | 1.75 | 46.1 | 1.367 | 0.1056 | 320.2 |
| 2 | 2.10 | 45.9 | 1.536 | 0.1070 | 295.1 |
| 3 | 2.50 | 45.8 | 1.448 | 0.1095 | 217.2 |
| 4 | 2.79 | 45.8 | 1.285 | 0.1039 | 76.6 |
| 5 | 3.12 | 45.6 | 1.123 | 0.1001 | 68.4 |
| 6 | 3.36 | 45.4 | 0.969 | 0.1139 | 31.4 |
| 7 | 3.64 | 45.3 | 1.011 | 0.1173 | 38.7 |
| 8 | 3.90 | 45.1 | 1.108 | 0.1306 | 37.8 |
| 9 | 4.16 | 44.9 | 1.127 | 0.1805 | 28.0 |
| 10 | 4.52 | 44.6 | 1.156 | 0.2137 | 22.5 |
| 11 | 4.80 | 44.3 | 0.977 | 0.2406 | 15.7 |
| 12 | 5.03 | 44.1 | 0.951 | 0.1807 | 16.2 |
| 13 | 5.25 | 43.9 | 0.947 | 0.1911 | 14.6 |
| 14 | 5.48 | 43.7 | 1.061 | 0.1734 | 20.0 |
| 15 | 5.89 | 43.3 | 0.961 | 0.1749 | 15.8 |
| 16 | 6.10 | 43.0 | 0.865 | 0.1687 | 14.8 |
| 17 | 6.38 | 42.7 | 1.047 | 0.2084 | 17.2 |
| 18 | 6.70 | 42.3 | 0.864 | 0.2195 | 10.4 |
| 19 | 6.92 | 42.1 | 0.655 | 0.2025 | 6.8 |
| 20 | 7.15 | 41.8 | 0.776 | 0.2358 | 7.9 |
| 21 | 7.36 | 41.5 | 0.824 | 0.1942 | 10.7 |
| 22 | 7.60 | 41.2 | 0.624 | 0.1277 | 8.6 |
| 23 | 7.79 | 41.0 | 0.715 | 0.1512 | 9.6 |
| 24 | 8.05 | 40.6 | 0.781 | 0.1552 | 11.0 |
| 25 | 8.24 | 40.4 | 0.645 | 0.1452 | 7.9 |
| 26 | 8.42 | 40.1 | 0.627 | 0.1398 | 7.4 |
| 27 | 8.62 | 39.8 | 0.510 | 0.1487 | 4.4 |
| 28 | 8.84 | 39.5 | 0.483 | 0.1767 | 4.4 |
| 29 | 9.24 | 38.9 | 0.649 | 0.1580 | 7.0 |
| 30 | 9.47 | 38.6 | 0.627 | 0.1728 | 5.7 |
| 31 | 9.66 | 38.3 | 0.746 | 0.1732 | 8.3 |
| 32 | 9.82 | 38.1 | 0.591 | 0.1778 | 5.2 |
| 33 | 10.17 | 37.5 | 0.887 | 0.2064 | 9.4 |
| 34 | 10.37 | 37.2 | 0.910 | 0.1750 | 10.8 |
| 35 | 10.76 | 36.6 | 1.179 | 0.2007 | 15.8 |
| 36 | 11.04 | 36.1 | 0.926 | 0.1891 | 10.3 |
| 37 | 11.51 | 35.4 | 0.866 | 0.2558 | 6.5 |
| 38 | 11.66 | 35.1 | 0.859 | 0.2540 | 7.0 |
| 39 | 12.23 | 34.2 | 0.669 | 0.2580 | 4.4 |
| 40 | 12.50 | 33.7 | 0.736 | 0.3107 | 4.9 |
| 41 | 13.19 | 32.5 | 0.466 | 0.3830 | 1.2 |
| 42 | 13.61 | 31.8 | 0.654 | 0.2596 | 3.3 |
| 43 | 14.17 | 30.9 | 0.796 | 0.2830 | 4.6 |
| 44 | 14.51 | 30.3 | 0.903 | 0.2691 | 6.6 |
| 45 | 15.18 | 29.1 | 0.683 | 0.4396 | 2.0 |
| 46 | 15.57 | 28.4 | 0.553 | 0.3305 | 1.7 |
| 47 | 16.98 | 26.0 | 0.219 | 0.3169 | 0.4 |
| 48 | 17.30 | 25.5 | 0.648 | 0.3551 | 1.9 |
| 49 | 17.50 | 25.2 | 0.811 | 0.3875 | 2.7 |
| 50 | 17.72 | 24.8 | 0.473 | 0.2591 | 1.3 |
| 51 | 17.85 | 24.6 | 0.354 | 0.2363 | 0.9 |
| 52 | 17.97 | 24.4 | 0.437 | 0.2366 | 1.3 |
| 53 | 19.62 | 21.7 | 0.249 | 0.3363 | 0.3 |
| 54 | 19.99 | 21.1 | 0.712 | 0.2978 | 2.5 |
| 55 | 20.60 | 20.2 | 0.379 | 0.5671 | 0.4 |
| 56 | 20.95 | 19.7 | 0.638 | 0.5537 | 1.2 |
| 57 | 21.50 | 18.9 | 0.368 | 0.8782 | 0.8 |
| 58 | 22.05 | 18.1 | 0.375 | 0.7199 | 0.4 |
| 59 | 25.65 | 13.4 | 0.431 | 0.3572 | 0.5 |
| 60 | 26.06 | 12.9 | 0.519 | 0.3385 | 0.7 |
| 61 | 27.05 | 11.8 | 0.232 | 0.1910 | 0.2 |
| 62 | 27.10 | 11.8 | 0.301 | 0.1799 | 0.4 |
| 63 | 29.24 | 9.6 | 0.643 | 0.5138 | 0.5 |
| 64 | 29.83 | 9.1 | 1.388 | 0.3890 | 3.8 |
| 65 | 36.26 | 4.8 | 0.666 | 1.2124 | 0.1 |
| 66 | 36.45 | 4.7 | 0.601 | 1.3825 | 0.1 |
| 67 | 37.30 | 4.3 | 1.024 | 1.1423 | 0.3 |
| 68 | 38.53 | 3.7 | 1.957 | 0.5664 | 1.9 |
| 69 | 40.92 | 2.9 | 0.504 | 1.2723 | 0.0 |
| 70 | 41.12 | 2.8 | 0.377 | 2.2506 | 0.0 |
| 71 | 41.57 | 2.7 | 0.837 | 1.2741 | 0.1 |
| 72 | 42.12 | 2.5 | 1.438 | 0.7660 | 0.5 |

The heat capacity comes to 2.20 MJ/(m³ K), and the last column to 1.48 W/(m K). The mean mode moves at 0.83 km/s and has a width of 0.23 THz, against a mean spacing between branches of 42.76/72 = 0.59 THz. Weighted by the particle conductivity, the median speed is 2.68 km/s, the median lifetime 3.5 ps and the median mean free path 10 nm.

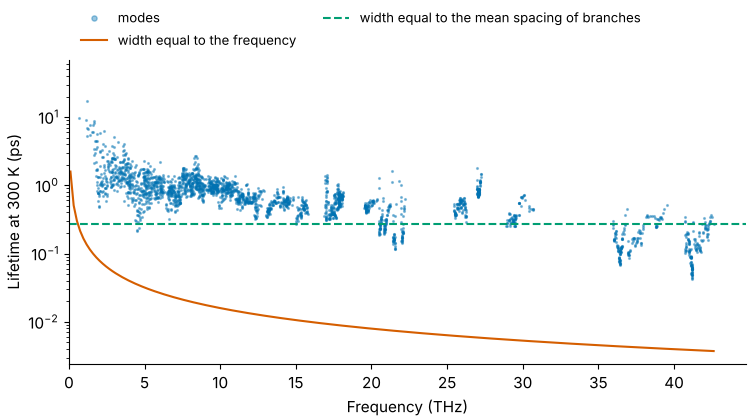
The lifetimes at 300 K of 2,500 modes of S15, picked at random from the mesh's distinct wave vectors. Modes below the dashed line overlap their neighbours, as do some above it where branches crowd. Below the solid line a mode would hardly oscillate, and none of those drawn lies there.

#### The conductivity

Conductivities are in W/(m K). x, y and z are the Cartesian axes in which the conventional cell's unit vectors are a = (0.548, −0.064, 0.834), b = (0.610, 0.114, −0.784), c = (−0.360, 0.933, −0.018).

| T (K) | xx | yy | zz | yz | xz | xy | Mean as particles | Mean between branches | Mean in total | Width ÷ frequency, capped at 100%, mean by heat capacity |
| --- | --- | --- | --- | --- | --- | --- | --- | --- | --- | --- |
| 50 | 12.527 | 9.449 | 14.154 | 1.075 | 0.552 | −1.293 | 12.024 | 0.020 | 12.044 | 0.4% |
| 100 | 5.146 | 3.250 | 5.779 | 0.260 | 0.285 | −0.444 | 4.624 | 0.101 | 4.725 | 0.9% |
| 150 | 3.526 | 2.002 | 3.893 | 0.109 | 0.170 | −0.259 | 2.956 | 0.185 | 3.141 | 1.4% |
| 200 | 2.809 | 1.492 | 3.072 | 0.057 | 0.119 | −0.184 | 2.202 | 0.255 | 2.458 | 1.8% |
| 300 | 2.145 | 1.052 | 2.318 | 0.022 | 0.066 | −0.119 | 1.477 | 0.361 | 1.839 | 2.5% |
| 400 | 1.838 | 0.860 | 1.973 | 0.011 | 0.036 | −0.089 | 1.121 | 0.436 | 1.557 | 3.2% |
| 500 | 1.664 | 0.755 | 1.779 | 0.007 | 0.016 | −0.071 | 0.908 | 0.492 | 1.400 | 3.9% |
| 600 | 1.553 | 0.690 | 1.656 | 0.006 | 0.000 | −0.060 | 0.765 | 0.535 | 1.300 | 4.6% |
| 750 | 1.447 | 0.630 | 1.539 | 0.006 | −0.018 | −0.047 | 0.620 | 0.585 | 1.206 | 5.7% |
| 900 | 1.381 | 0.594 | 1.465 | 0.007 | −0.032 | −0.039 | 0.522 | 0.624 | 1.147 | 6.7% |

At 300 K the principal values are 1.04, 2.14 and 2.34, and the terms between branches give 20% of the mean. From 300 to 600 K the mean goes as T to the power −0.50, where particles with a classical heat capacity would give −1. The value at 50 K hangs on few modes, and is the least sure.

With the heat capacity C, the mean conductivity gives the diffusivity κ/C, which sets how fast a change of temperature spreads, and the effusivity √(κC), which sets how much heat a surface takes up.

| T (K) | κ (W/(m K)) | C (MJ/(m³ K)) | Diffusivity (mm²/s) | Effusivity (W √s/(m² K)) |
| --- | --- | --- | --- | --- |
| 100 | 4.73 | 0.858 | 5.50 | 2010 |
| 300 | 1.84 | 2.20 | 0.836 | 2010 |
| 600 | 1.30 | 2.88 | 0.452 | 1930 |

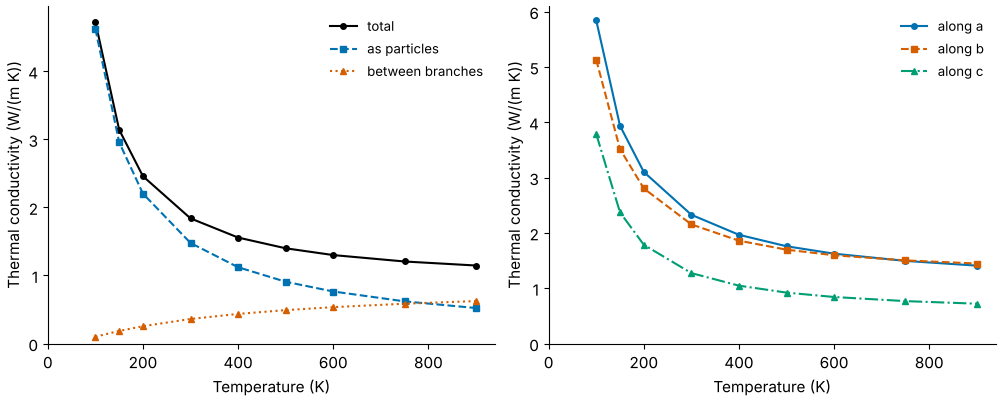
The lattice's thermal conductivity of S15, from the first run (on a mesh, with Lorentzian lines), as the mean over directions with its two parts (left), and in total along the conventional cell's axes (right).

#### Which phonons carry it

| Frequency (THz) | Particle conductivity at 300 K (mW/(m K)) |
| --- | --- |
| 0.00 to 2.14 | 748.5 |
| 2.14 to 4.28 | 360.0 |
| 4.28 to 6.41 | 135.9 |
| 6.41 to 8.55 | 86.4 |
| 8.55 to 10.69 | 59.3 |
| 10.69 to 12.83 | 44.6 |
| 12.83 to 14.96 | 15.8 |
| 14.96 to 17.10 | 4.1 |
| 17.10 to 19.24 | 8.0 |
| 19.24 to 21.38 | 4.5 |
| 21.38 to 23.52 | 1.2 |
| 23.52 to 25.65 | 0.1 |
| 25.65 to 27.79 | 1.6 |
| 27.79 to 29.93 | 2.2 |
| 29.93 to 32.07 | 2.2 |
| 32.07 to 34.20 | 0.0 |
| 34.20 to 36.34 | 0.1 |
| 36.34 to 38.48 | 1.2 |
| 38.48 to 40.62 | 1.0 |
| 40.62 to 42.76 | 0.6 |

| Mean free path up to (nm) | Share of the particle conductivity |
| --- | --- |
| 0.24 | 0.4% |
| 0.48 | 2.8% |
| 0.96 | 11.8% |
| 1.9 | 26.8% |
| 3.9 | 37.6% |
| 7.7 | 45.1% |
| 15 | 57.2% |
| 31 | 76.5% |
| 62 | 88.6% |

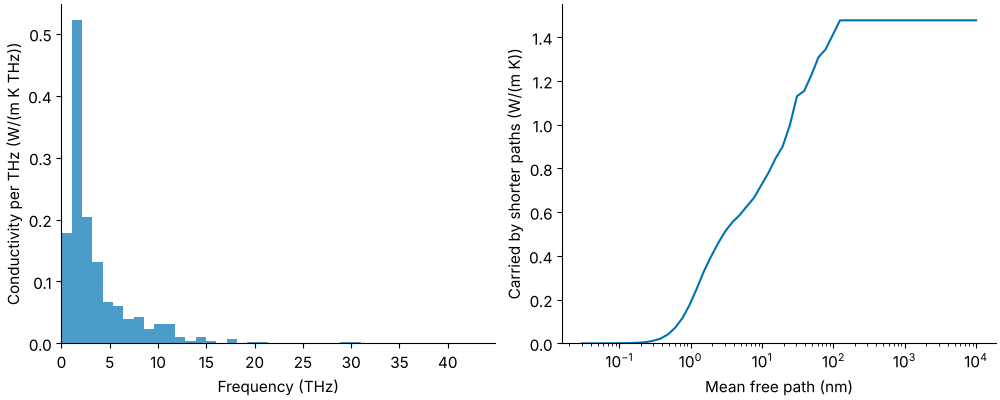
Which phonons of S15 carry the particle part of the conductivity at 300 K, by frequency (left) and accumulated over mean free path (right). Half of it comes from under 2.1 THz, and half from paths shorter than 10 nm.

Walls a distance L apart add a rate of about v/L to each mode. This is the mean conductivity with them, taking the terms between branches as unchanged, beside that of an isotopically pure crystal.

| T (K) | Large crystal | L = 10 nm | L = 30 nm | L = 100 nm | L = 1,000 nm | No isotopes |
| --- | --- | --- | --- | --- | --- | --- |
| 100 | 4.73 | 1.19 | 1.92 | 2.87 | 4.29 | 4.76 |
| 300 | 1.84 | 1.13 | 1.38 | 1.61 | 1.81 | 1.86 |
| 600 | 1.30 | 1.04 | 1.15 | 1.24 | 1.29 | 1.32 |

#### Convergence

At 300 K, as means over directions in W/(m K):

| Run | Wave vectors | Range of the constants (Å) | As particles | Between branches | Total |
| --- | --- | --- | --- | --- | --- |
| Main | 245 | 5.17 | 1.477 | 0.361 | 1.839 |
| Coarser mesh | 120 | 5.17 | 1.265 | 0.369 | 1.634 |
| Coarser mesh and shorter range | 120 | 4.24 | 1.479 | 0.354 | 1.833 |

The runs' differences give an error bar on the mean at 300 K. Where the finer mesh gives more, what a mesh misses is taken to go as its spacing.

| Source | Arithmetic | Change (W/(m K)) |
| --- | --- | --- |
| Mesh, carried on to an endless one | (1.839 − 1.634)/(∛(245/120) − 1) | 0.763 |
| Range of the constants | 1.833 − 1.634 | 0.199 |

The root of the sum of their squares is 0.789 W/(m K).

A finite mesh misses the longest sound waves, and relaxation times treat collisions that keep the crystal momentum as if they resisted the flow. Both tend to make the value too low, and leaving out four-phonon scattering and defects makes it too high.

### The polymorph's values

At 300 K the mean is 1.8 ± 0.8 W/(m K). That bar is the mean's alone, and covers the mesh and the range of the third-order constants, but those constants weren't tested against DFT for S15. It doesn't cover the harmonic supercell's size, four-phonon scattering, the shift of frequencies with temperature or defects, which may matter more.

At 300 K S15 conducts 2.33, 2.15 and 1.27 W/(m K) along its conventional axes a, b and c. Half of its particle part comes from mean free paths under 10 nm, and grains of 30 nm would bring the mean down to 1.38 W/(m K).

In S15 a coarser mesh changes the value at 300 K by −11%, so it isn't converged to better than that. For these phonons DFT's structure of S15 was relaxed afresh in the learned potential, which changed it by −0.9% in volume and up to 0.70 Å in an atom's place. The phonons are those of the result, which can differ from the search's structure too. The potential has no spins, so magnetic order, its heat capacity and its coupling to the lattice are left out. No separate long-range electric term is added to the phonons, so the splitting of longitudinal from transverse optical modes is missing at Γ and rough near it. The values are for a perfect crystal, and assume that the phase survives at each temperature.



## Powder patterns and thermal motion of polymorph S15

DFT here is VASP in r²SCAN+rVV10.

The phonons here are calculated in the learned interatomic potential that was used for the structure search.

A powder pattern is how a laboratory would recognise the phase. The lines' places follow from the cell by Bragg's law, λ = 2d sin θ, and their strengths from the structure factor F = Σ f·exp(−2π² g·U·g)·exp(2πi g·r), summed over the atoms. Here g is the reciprocal vector of length 1/d, r an atom's place, U its tensor of mean square displacements, and f its scattering strength. For X-rays f starts at the atomic number and falls with sin θ/λ, and for neutrons it's a fixed length, which doesn't grow with the atomic number. Both come from standard tables for neutral, natural atoms. The wavelength is set to λ = 1.5406 Å (copper Kα₁) throughout.

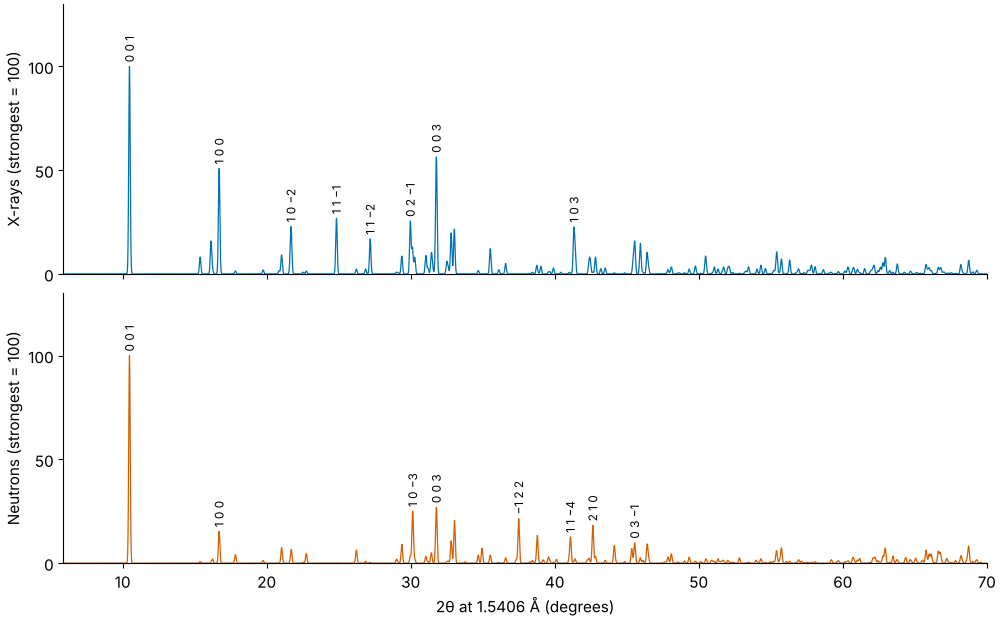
The calculated powder pattern of S15, for X-rays (top) and neutrons (bottom). Lines are given a full width of 0.12°, and some strong peaks are labelled, in the conventional cell of S15, by the reflection that adds the most at their top.

### Polymorph S15

DFT's static cell, in P-1, has a = 5.988, b = 6.287 and c = 9.119 Å, with α = 99.1°, β = 106.6° and γ = 108.8°. The thermal strain comes from the learned potential's phonons in twelve strained cells. To first order it is the elastic compliance times Σ E·γ/V, where E is a mode's energy with its zero-point part, γ its Grüneisen tensor and V the volume. At 300 K that gives 0.19%, 0.40% and 0.27% along a, b and c. The cell then has a = 5.999, b = 6.310 and c = 9.141 Å, with α = 98.7°, β = 106.6° and γ = 108.8°, which is 1.1% larger in volume. The fractional coordinates are left as DFT's.

#### Thermal motion

An atom of mass m has U = Σ E·e·e*/(m·ω²), averaged over the mesh's wave vectors and summed over the branches, where E is a mode's energy with its zero-point part and e the atom's part of its eigenvector. These come from the learned potential's harmonic phonons, on a mesh of 10×10×6. A finite mesh misses a little of the longest waves' motion. At 300 K the distinct sites have the following, in Å², with B = 8π²U for the mean.

| Element and Wyckoff letter | x | y | z | Least U | Middle | Greatest | Mean U | B |
| --- | --- | --- | --- | --- | --- | --- | --- | --- |
| B i | 0.0040 | 0.7839 | 0.6412 | 0.0042 | 0.0048 | 0.0094 | 0.0061 | 0.49 |
| B i | 0.1024 | 0.6398 | 0.3251 | 0.0043 | 0.0059 | 0.0096 | 0.0066 | 0.52 |
| O i | 0.7602 | 0.0715 | 0.3442 | 0.0038 | 0.0055 | 0.0111 | 0.0068 | 0.54 |
| O i | 0.3595 | 0.7891 | 0.3954 | 0.0040 | 0.0077 | 0.0079 | 0.0065 | 0.52 |
| O i | 0.5467 | 0.4135 | 0.3239 | 0.0046 | 0.0099 | 0.0139 | 0.0095 | 0.75 |
| O i | 0.9756 | 0.5953 | 0.7001 | 0.0043 | 0.0130 | 0.0339 | 0.0170 | 1.34 |
| O i | 0.7948 | 0.8227 | 0.5623 | 0.0039 | 0.0072 | 0.0092 | 0.0068 | 0.54 |
| O i | 0.0712 | 0.2647 | 0.7132 | 0.0040 | 0.0098 | 0.0160 | 0.0099 | 0.78 |
| S i | 0.6510 | 0.3453 | 0.9305 | 0.0076 | 0.0098 | 0.0238 | 0.0137 | 1.08 |
| S i | 0.7359 | 0.0593 | 0.9136 | 0.0067 | 0.0089 | 0.0138 | 0.0098 | 0.77 |
| V i | 0.3557 | 0.2837 | 0.6744 | 0.0039 | 0.0048 | 0.0070 | 0.0052 | 0.41 |
| V i | 0.4664 | 0.1393 | 0.3536 | 0.0036 | 0.0042 | 0.0067 | 0.0048 | 0.38 |

| T (K) | Mean U of B | Mean U of O | Mean U of S | Mean U of V |
| --- | --- | --- | --- | --- |
| 0 | 0.0028 | 0.0035 | 0.0031 | 0.0015 |
| 100 | 0.0035 | 0.0045 | 0.0048 | 0.0022 |
| 200 | 0.0048 | 0.0068 | 0.0082 | 0.0035 |
| 300 | 0.0064 | 0.0094 | 0.0118 | 0.0050 |
| 400 | 0.0080 | 0.0121 | 0.0155 | 0.0066 |
| 600 | 0.0113 | 0.0177 | 0.0229 | 0.0097 |
| 900 | 0.0165 | 0.0263 | 0.0342 | 0.0144 |

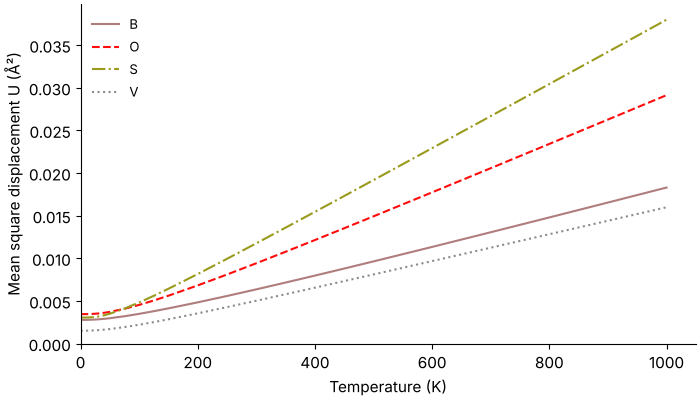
The harmonic mean square displacement along one direction in S15, averaged over directions and over each element's atoms. What remains at 0 K is zero-point motion.

#### The strongest X-ray line, worked through

For 0 0 1, d = 8.4390 Å, so 2θ = 10.47° and sin θ/λ = 0.0592 per Å. Each element's sum is over its atoms in the calculated cell of 48, and holds their phases and thermal factors.

| Element | f (electrons) | Sum, real part | Imaginary part |
| --- | --- | --- | --- |
| B | 4.62 | −4.334 | 0.000 |
| O | 7.72 | −12.998 | 0.000 |
| S | 15.29 | 7.034 | 0.000 |
| V | 21.93 | −4.245 | 0.000 |

Adding f times each sum gives |F| = 105.9 electrons. The line's strength is |F|² times the number of equivalent reflections, 2, times the Lorentz and polarisation factor (1 + cos²2θ)/(sin²θ·cos θ) = 237.1. Neutrons have the same form without the factor 1 + cos²2θ.

#### Lines

From 2θ = 3.1° to 70°, 153 distinct reflections reach 1% of the strongest for X-rays or for neutrons. These are the 150 strongest. Reflections that overlap are listed apart.

| h k l | d (Å) | 2θ (°) | Equivalents | X-ray F (electrons) | X-ray strength (strongest = 100) | Neutron F (fm) | Neutron strength (strongest = 100) |
| --- | --- | --- | --- | --- | --- | --- | --- |
| 0 0 1 | 8.4390 | 10.47 | 2 | 105.9 | 100.0 | 76.8 | 100.0 |
| 0 1 0 | 5.7561 | 15.38 | 2 | 44.5 | 8.1 | 9.9 | 0.8 |
| 0 1 −1 | 5.4888 | 16.14 | 2 | 64.8 | 15.6 | 4.0 | 0.1 |
| 1 0 −1 | 5.4552 | 16.24 | 2 | 23.3 | 2.0 | 16.9 | 2.0 |
| 1 0 0 | 5.3045 | 16.70 | 2 | 121.3 | 50.8 | 47.7 | 15.3 |
| 1 −1 0 | 4.9701 | 17.83 | 2 | 21.7 | 1.4 | 26.2 | 4.1 |
| −1 1 1 | 4.4912 | 19.75 | 2 | 27.8 | 1.9 | 16.2 | 1.3 |
| 0 1 1 | 4.2543 | 20.86 | 2 | 26.9 | 1.6 | 2.3 | 0.0 |
| 0 0 2 | 4.2195 | 21.04 | 2 | 65.3 | 9.2 | 41.6 | 7.4 |
| 1 −1 1 | 4.1005 | 21.66 | 2 | 65.0 | 8.5 | 8.4 | 0.3 |
| 1 0 −2 | 4.0910 | 21.71 | 2 | 91.7 | 16.9 | 40.0 | 6.5 |
| 1 0 1 | 3.9056 | 22.75 | 2 | 27.7 | 1.4 | 35.5 | 4.6 |
| 1 1 −1 | 3.5807 | 24.85 | 2 | 132.9 | 26.8 | 5.4 | 0.1 |
| −1 1 2 | 3.3952 | 26.23 | 2 | 41.4 | 2.3 | 47.6 | 6.4 |
| 1 1 0 | 3.3157 | 26.87 | 2 | 43.1 | 2.4 | 18.1 | 0.9 |
| 1 1 −2 | 3.2772 | 27.19 | 2 | 116.1 | 16.9 | 12.1 | 0.4 |
| 1 −2 0 | 3.0746 | 29.02 | 2 | 27.7 | 0.8 | 28.8 | 1.9 |
| 0 1 2 | 3.0372 | 29.38 | 2 | 90.0 | 8.6 | 63.3 | 9.1 |
| 0 2 −1 | 2.9787 | 29.97 | 2 | 157.4 | 25.2 | 39.3 | 3.4 |
| 1 −2 1 | 2.9650 | 30.12 | 2 | 103.4 | 10.8 | 57.0 | 7.0 |
| 1 0 −3 | 2.9620 | 30.15 | 2 | 44.4 | 2.0 | 93.6 | 18.9 |
| −2 1 1 | 2.9491 | 30.28 | 2 | 89.1 | 7.9 | 28.1 | 1.7 |
| 0 2 0 | 2.8781 | 31.05 | 2 | 96.9 | 8.9 | 40.2 | 3.3 |
| 2 −1 0 | 2.8646 | 31.20 | 2 | 54.7 | 2.8 | 19.5 | 0.8 |
| 1 0 2 | 2.8437 | 31.43 | 2 | 98.0 | 8.8 | 44.8 | 4.0 |
| 2 0 −1 | 2.8370 | 31.51 | 2 | 62.1 | 3.5 | 12.4 | 0.3 |
| −1 2 1 | 2.8182 | 31.73 | 2 | 83.1 | 6.2 | 37.1 | 2.7 |
| 0 0 3 | 2.8130 | 31.79 | 2 | 243.2 | 53.1 | 114.3 | 25.5 |
| 1 1 1 | 2.7523 | 32.51 | 2 | 80.9 | 5.6 | 18.2 | 0.6 |
| 0 2 −2 | 2.7444 | 32.60 | 2 | 55.5 | 2.6 | 21.2 | 0.8 |
| 2 0 −2 | 2.7276 | 32.81 | 2 | 153.6 | 19.8 | 76.4 | 10.7 |
| −2 1 2 | 2.7099 | 33.03 | 2 | 161.6 | 21.6 | 57.4 | 6.0 |
| 1 1 −3 | 2.7085 | 33.05 | 2 | 4.5 | 0.0 | 90.1 | 14.8 |
| 1 −2 2 | 2.5838 | 34.69 | 2 | 47.2 | 1.7 | 48.3 | 3.9 |
| −1 1 3 | 2.5649 | 34.95 | 2 | 2.8 | 0.0 | 66.5 | 7.2 |
| 0 2 1 | 2.5252 | 35.52 | 2 | 0.7 | 0.0 | 29.7 | 1.4 |
| 2 −1 1 | 2.5251 | 35.52 | 2 | 131.2 | 12.1 | 40.0 | 2.5 |
| 2 −2 0 | 2.4851 | 36.12 | 2 | 54.4 | 2.0 | 14.7 | 0.3 |
| −2 2 1 | 2.4539 | 36.59 | 2 | 87.3 | 5.0 | 41.4 | 2.6 |
| 2 0 −3 | 2.4066 | 37.34 | 2 | 9.0 | 0.1 | 33.2 | 1.6 |
| −1 2 2 | 2.3965 | 37.50 | 2 | 10.3 | 0.1 | 122.0 | 21.4 |
| 1 2 −1 | 2.3392 | 38.45 | 2 | 37.0 | 0.8 | 30.3 | 1.3 |
| −2 1 3 | 2.3221 | 38.75 | 2 | 79.1 | 3.6 | 31.2 | 1.3 |
| 2 −2 1 | 2.3195 | 38.79 | 2 | 35.9 | 0.8 | 95.8 | 12.4 |
| 2 0 1 | 2.3054 | 39.04 | 2 | 80.6 | 3.7 | 11.2 | 0.2 |
| 0 1 3 | 2.2963 | 39.20 | 2 | 4.9 | 0.0 | 34.5 | 1.6 |
| 2 1 −2 | 2.2762 | 39.56 | 2 | 37.6 | 0.8 | 46.1 | 2.8 |
| 1 0 −4 | 2.2571 | 39.91 | 2 | 73.0 | 2.9 | 14.4 | 0.3 |
| −2 2 2 | 2.2456 | 40.12 | 2 | 12.0 | 0.1 | 38.2 | 1.9 |
| 1 2 0 | 2.1993 | 41.00 | 2 | 37.9 | 0.7 | 38.2 | 1.8 |
| 1 1 −4 | 2.1948 | 41.09 | 2 | 15.9 | 0.1 | 100.1 | 12.2 |
| 1 0 3 | 2.1830 | 41.33 | 2 | 199.3 | 20.1 | 17.7 | 0.4 |
| 0 1 −4 | 2.1784 | 41.42 | 2 | 144.0 | 10.4 | 40.4 | 2.0 |
| 1 2 −3 | 2.1368 | 42.26 | 2 | 3.2 | 0.0 | 35.0 | 1.4 |
| 2 1 −3 | 2.1309 | 42.38 | 2 | 100.2 | 4.8 | 44.8 | 2.3 |
| 0 2 2 | 2.1271 | 42.46 | 2 | 111.0 | 5.9 | 7.4 | 0.1 |
| 2 1 0 | 2.1185 | 42.64 | 2 | 41.9 | 0.8 | 126.0 | 18.1 |
| 0 0 4 | 2.1098 | 42.83 | 2 | 132.1 | 8.1 | 53.5 | 3.2 |
| 1 −3 1 | 2.0925 | 43.20 | 2 | 74.6 | 2.5 | 4.8 | 0.0 |
| 1 −3 0 | 2.0786 | 43.50 | 2 | 80.2 | 2.9 | 34.9 | 1.3 |
| 2 −2 2 | 2.0503 | 44.14 | 2 | 35.5 | 0.5 | 88.4 | 8.4 |
| −1 2 3 | 1.9984 | 45.34 | 2 | 18.6 | 0.1 | 82.2 | 6.9 |
| −3 1 1 | 1.9942 | 45.45 | 2 | 123.1 | 6.2 | 26.1 | 0.7 |
| 0 3 −1 | 1.9897 | 45.55 | 2 | 192.9 | 15.1 | 97.6 | 9.7 |
| −3 1 2 | 1.9738 | 45.94 | 2 | 185.3 | 13.7 | 51.1 | 2.6 |
| 0 2 −4 | 1.9720 | 45.99 | 2 | 63.0 | 1.6 | 2.7 | 0.0 |
| −2 2 3 | 1.9664 | 46.12 | 2 | 44.5 | 0.8 | 35.2 | 1.2 |
| 0 3 −2 | 1.9551 | 46.41 | 2 | 158.4 | 9.8 | 88.5 | 7.7 |
| 2 0 2 | 1.9528 | 46.47 | 2 | 17.2 | 0.1 | 46.7 | 2.1 |
| −2 1 4 | 1.9506 | 46.52 | 2 | 73.4 | 2.1 | 38.2 | 1.4 |
| −3 2 1 | 1.8989 | 47.86 | 2 | 76.2 | 2.1 | 54.6 | 2.8 |
| 2 1 1 | 1.8903 | 48.09 | 2 | 79.7 | 2.3 | 62.3 | 3.6 |
| −3 2 2 | 1.8456 | 49.34 | 2 | 83.5 | 2.4 | 57.4 | 2.9 |
| 1 1 3 | 1.8308 | 49.76 | 2 | 100.7 | 3.4 | 31.4 | 0.9 |
| 1 −2 4 | 1.8074 | 50.45 | 2 | 126.0 | 5.1 | 7.7 | 0.1 |
| 1 −3 3 | 1.8063 | 50.49 | 2 | 66.9 | 1.4 | 34.8 | 1.0 |
| 1 0 −5 | 1.8057 | 50.50 | 2 | 90.0 | 2.6 | 7.0 | 0.0 |
| 1 1 −5 | 1.8049 | 50.53 | 2 | 41.7 | 0.6 | 36.4 | 1.1 |
| 2 −1 3 | 1.7931 | 50.88 | 2 | 30.8 | 0.3 | 38.7 | 1.3 |
| 0 2 3 | 1.7866 | 51.08 | 2 | 104.4 | 3.4 | 30.8 | 0.8 |
| 2 −3 2 | 1.7782 | 51.34 | 2 | 87.9 | 2.4 | 50.7 | 2.1 |
| 3 0 0 | 1.7682 | 51.65 | 2 | 59.1 | 1.1 | 34.9 | 1.0 |
| −2 3 2 | 1.7656 | 51.73 | 2 | 100.2 | 3.0 | 33.0 | 0.9 |
| 1 0 4 | 1.7565 | 52.02 | 2 | 94.1 | 2.7 | 36.7 | 1.1 |
| 3 −1 1 | 1.7534 | 52.12 | 2 | 102.3 | 3.1 | 11.7 | 0.1 |
| 2 0 −5 | 1.7318 | 52.82 | 2 | 32.3 | 0.3 | 57.2 | 2.6 |
| 1 2 2 | 1.7176 | 53.29 | 2 | 64.9 | 1.2 | 14.5 | 0.2 |
| 1 3 −2 | 1.7127 | 53.46 | 2 | 111.1 | 3.5 | 25.7 | 0.5 |
| −2 2 4 | 1.6976 | 53.97 | 2 | 7.5 | 0.0 | 41.1 | 1.3 |
| 1 3 −1 | 1.6955 | 54.04 | 2 | 92.7 | 2.4 | 18.9 | 0.3 |
| 0 0 5 | 1.6878 | 54.31 | 2 | 105.2 | 3.0 | 51.2 | 2.0 |
| −3 1 4 | 1.6870 | 54.34 | 2 | 70.2 | 1.3 | 13.5 | 0.1 |
| −1 2 4 | 1.6789 | 54.62 | 2 | 99.0 | 2.6 | 21.4 | 0.3 |
| 1 3 −3 | 1.6619 | 55.23 | 2 | 68.0 | 1.2 | 13.9 | 0.1 |
| 0 3 −4 | 1.6576 | 55.38 | 2 | 93.2 | 2.3 | 55.6 | 2.3 |
| 3 −3 0 | 1.6567 | 55.42 | 2 | 125.9 | 4.1 | 2.3 | 0.0 |
| 2 0 3 | 1.6566 | 55.42 | 2 | 114.2 | 3.4 | 65.6 | 3.2 |
| 2 1 2 | 1.6553 | 55.47 | 2 | 67.5 | 1.2 | 8.3 | 0.1 |
| −1 1 5 | 1.6512 | 55.62 | 2 | 42.3 | 0.5 | 42.0 | 1.3 |
| −2 1 5 | 1.6478 | 55.74 | 2 | 168.1 | 7.2 | 100.2 | 7.3 |
| 3 1 −3 | 1.6325 | 56.31 | 2 | 164.0 | 6.7 | 35.1 | 0.9 |
| 1 3 0 | 1.6161 | 56.93 | 2 | 97.6 | 2.3 | 48.5 | 1.7 |
| −3 3 2 | 1.5996 | 57.57 | 2 | 82.4 | 1.6 | 26.5 | 0.5 |
| −2 3 3 | 1.5969 | 57.68 | 2 | 72.0 | 1.2 | 2.4 | 0.0 |
| 0 3 2 | 1.5932 | 57.83 | 2 | 127.1 | 3.8 | 26.2 | 0.5 |
| 3 −2 2 | 1.5870 | 58.08 | 2 | 122.8 | 3.5 | 32.9 | 0.7 |
| 3 −1 2 | 1.5727 | 58.65 | 2 | 94.0 | 2.0 | 5.5 | 0.0 |
| 1 3 −4 | 1.5593 | 59.21 | 2 | 50.6 | 0.6 | 50.1 | 1.7 |
| 1 −4 2 | 1.5479 | 59.69 | 2 | 72.6 | 1.2 | 22.6 | 0.3 |
| 2 −4 0 | 1.5373 | 60.14 | 2 | 80.2 | 1.4 | 30.8 | 0.6 |
| 3 1 0 | 1.5326 | 60.35 | 2 | 93.1 | 1.9 | 8.4 | 0.0 |
| 2 −1 4 | 1.5246 | 60.70 | 2 | 96.1 | 2.0 | 60.8 | 2.4 |
| 3 0 −5 | 1.5228 | 60.77 | 2 | 101.2 | 2.2 | 40.0 | 1.0 |
| 1 1 −6 | 1.5172 | 61.02 | 2 | 100.4 | 2.1 | 47.2 | 1.4 |
| 0 1 5 | 1.5138 | 61.17 | 2 | 54.9 | 0.6 | 59.5 | 2.2 |
| −3 1 5 | 1.5061 | 61.52 | 2 | 112.4 | 2.6 | 11.8 | 0.1 |
| −4 1 2 | 1.4936 | 62.09 | 2 | 97.2 | 1.9 | 59.7 | 2.2 |
| −2 4 1 | 1.4918 | 62.18 | 2 | 132.8 | 3.5 | 38.6 | 0.9 |
| 3 −3 2 | 1.4904 | 62.24 | 2 | 18.4 | 0.1 | 61.4 | 2.3 |
| 0 4 −1 | 1.4861 | 62.44 | 2 | 89.9 | 1.6 | 43.8 | 1.2 |
| 2 −4 2 | 1.4825 | 62.61 | 2 | 128.8 | 3.3 | 20.4 | 0.3 |
| 0 3 −5 | 1.4789 | 62.78 | 2 | 164.5 | 5.3 | 74.1 | 3.3 |
| −4 1 1 | 1.4760 | 62.92 | 2 | 112.4 | 2.5 | 81.7 | 4.0 |
| −4 2 1 | 1.4750 | 62.96 | 2 | 113.6 | 2.5 | 73.7 | 3.3 |
| −1 4 1 | 1.4750 | 62.97 | 2 | 114.1 | 2.5 | 28.1 | 0.5 |
| −2 2 5 | 1.4689 | 63.26 | 2 | 91.7 | 1.6 | 26.7 | 0.4 |
| 1 0 5 | 1.4642 | 63.49 | 2 | 65.7 | 0.8 | 75.3 | 3.4 |
| 2 1 −6 | 1.4580 | 63.78 | 2 | 159.7 | 4.8 | 48.6 | 1.4 |
| 2 1 3 | 1.4462 | 64.37 | 2 | 14.5 | 0.0 | 67.2 | 2.6 |
| −1 2 5 | 1.4326 | 65.05 | 2 | 34.7 | 0.2 | 63.2 | 2.3 |
| 0 2 −6 | 1.4230 | 65.55 | 2 | 11.3 | 0.0 | 44.7 | 1.1 |
| 2 3 −3 | 1.4192 | 65.74 | 2 | 77.5 | 1.1 | 31.0 | 0.5 |
| 1 −3 5 | 1.4186 | 65.78 | 2 | 111.7 | 2.2 | 79.8 | 3.6 |
| 0 3 3 | 1.4181 | 65.80 | 2 | 48.5 | 0.4 | 56.8 | 1.8 |
| 3 1 1 | 1.4160 | 65.91 | 2 | 88.4 | 1.4 | 28.1 | 0.4 |
| 3 −4 0 | 1.4144 | 66.00 | 2 | 122.0 | 2.6 | 86.4 | 4.2 |
| −2 1 6 | 1.4117 | 66.14 | 2 | 96.6 | 1.6 | 86.3 | 4.2 |
| 3 2 −3 | 1.4025 | 66.63 | 2 | 131.5 | 3.0 | 96.6 | 5.2 |
| −3 4 1 | 1.4001 | 66.76 | 2 | 91.1 | 1.4 | 86.9 | 4.2 |
| −4 1 4 | 1.3989 | 66.82 | 2 | 101.3 | 1.8 | 44.7 | 1.1 |
| −1 1 6 | 1.3917 | 67.21 | 2 | 35.0 | 0.2 | 63.3 | 2.2 |
| −1 3 4 | 1.3807 | 67.82 | 2 | 43.2 | 0.3 | 47.5 | 1.2 |
| −3 3 4 | 1.3741 | 68.19 | 2 | 98.9 | 1.6 | 15.5 | 0.1 |
| 2 3 −4 | 1.3740 | 68.20 | 2 | 106.7 | 1.9 | 46.3 | 1.2 |
| −1 4 2 | 1.3737 | 68.22 | 2 | 15.6 | 0.0 | 56.1 | 1.7 |
| 3 −3 3 | 1.3668 | 68.60 | 2 | 26.2 | 0.1 | 48.5 | 1.3 |
| 3 2 −4 | 1.3650 | 68.71 | 2 | 88.9 | 1.3 | 80.0 | 3.4 |
| 1 3 2 | 1.3644 | 68.75 | 2 | 154.8 | 3.9 | 92.5 | 4.6 |
| 4 −3 0 | 1.3641 | 68.76 | 2 | 99.6 | 1.6 | 1.3 | 0.0 |
| −4 2 4 | 1.3549 | 69.29 | 2 | 91.9 | 1.3 | 53.0 | 1.5 |

### Limits

Texture, absorption, anomalous scattering and diffuse scattering are left out. The peaks' angles have no error bar, since the learned potential's relaxed structure is too far from DFT's for their lines to be compared. The neutron pattern is the nuclei's alone, with no magnetic lines. Neutrons are strongly absorbed by natural B, and that absorption is left out. For these phonons DFT's structure of S15 was relaxed afresh in the learned potential, which changed it by −0.9% in volume and up to 0.70 Å in an atom's place. Only the thermal motion and expansion come from the result, which can differ from the search's structure too. No separate long-range electric term is added to the phonons, so the splitting of longitudinal from transverse optical modes is missing at Γ and rough near it.

## Molecular dynamics of VBSO3, polymorph S15

Classical molecular dynamics in a learned interatomic potential, by velocity Verlet with stochastic rescaling of the velocities and of the cell, which sample the constant-temperature, constant-pressure ensemble. It asks whether the structure survives heat, where it melts, and how its atoms move. The nuclei are classical, which overstates the heat capacity and the expansion of light or stiffly bound atoms near room temperature, and understates their motion. The potential has no explicit electrons or spins. The runs last tens of picoseconds in small boxes, so surviving them shows that nothing happens quickly, and says nothing of slow decomposition.

### The box

Relaxed again in the learned potential, the cell has 24 atoms, with a = 6.021, b = 6.351 and c = 8.717 Å, α = 95.7°, β = 105.8° and γ = 109.1°. Its volume is 12.356 Å³ per atom, 0.5% more than in r²SCAN+rVV10. This is the smallest cell with its shortest edges, and all directions below refer to it.

| Atom | Element | x | y | z |
| --- | --- | --- | --- | --- |
| 1 | B | 0.9934 | 0.7637 | 0.6453 |
| 2 | B | 0.1156 | 0.6604 | 0.3184 |
| 3 | B | 0.0066 | 0.2363 | 0.3547 |
| 4 | B | 0.8844 | 0.3396 | 0.6816 |
| 5 | O | 0.7680 | 0.1016 | 0.3392 |
| 6 | O | 0.3697 | 0.8038 | 0.3904 |
| 7 | O | 0.2320 | 0.8984 | 0.6608 |
| 8 | O | 0.5538 | 0.4315 | 0.3266 |
| 9 | O | 0.6303 | 0.1962 | 0.6096 |
| 10 | O | 0.9448 | 0.5690 | 0.7030 |
| 11 | O | 0.8016 | 0.8260 | 0.5689 |
| 12 | O | 0.0612 | 0.2534 | 0.7271 |
| 13 | O | 0.1984 | 0.1740 | 0.4311 |
| 14 | O | 0.4462 | 0.5685 | 0.6734 |
| 15 | O | 0.9388 | 0.7466 | 0.2729 |
| 16 | O | 0.0552 | 0.4310 | 0.2970 |
| 17 | S | 0.5944 | 0.2638 | 0.9586 |
| 18 | S | 0.7352 | 0.0279 | 0.9282 |
| 19 | S | 0.4056 | 0.7362 | 0.0414 |
| 20 | S | 0.2648 | 0.9721 | 0.0718 |
| 21 | V | 0.3342 | 0.2366 | 0.6784 |
| 22 | V | 0.4792 | 0.1719 | 0.3600 |
| 23 | V | 0.6658 | 0.7634 | 0.3216 |
| 24 | V | 0.5208 | 0.8281 | 0.6400 |

It was repeated 3×3×2 times, which gives 432 atoms and a box 16.2 Å wide at its narrowest. The time step was 2 fs, set by the lightest atom.

### Heating until it flows

Three independent runs began at 100 K and were heated at 20 K/ps at zero pressure, with the cell free to change size and shape. The first run's table has every element. Each row is a mean over 2 ps. An element's order is the projection of its 20 strongest Bragg amplitudes on those of the crystal at rest, Re Σ F(hkl) F₀(hkl)* / Σ |F₀(hkl)|². Vibration lowers it gently, and melting takes it to 0. Its move is the mean squared shift, in Å², of its atoms' mean positions since two rows before. The order counts as lost from where its mean over the atoms stays under 0.25, which sliding layers or turning groups can bring about too. The box flows from where every element's move stays over 1.5 Å².

| T (K) | Enthalpy (meV/atom) | V (Å³/atom) | B order | O order | S order | V order | Mean order | B move | O move | S move | V move |
| --- | --- | --- | --- | --- | --- | --- | --- | --- | --- | --- | --- |
| 120 | 0.0 | 12.370 | 0.99 | 0.98 | 0.97 | 0.99 | 0.98 | 0.00 | 0.00 | 0.00 | 0.00 |
| 160 | 9.4 | 12.397 | 0.99 | 0.97 | 0.96 | 0.99 | 0.98 | 0.00 | 0.00 | 0.00 | 0.00 |
| 200 | 20.4 | 12.420 | 0.98 | 0.97 | 0.96 | 0.99 | 0.97 | 0.00 | 0.00 | 0.00 | 0.00 |
| 240 | 31.4 | 12.387 | 0.99 | 0.96 | 0.96 | 0.99 | 0.97 | 0.00 | 0.00 | 0.00 | 0.00 |
| 280 | 40.4 | 12.445 | 0.98 | 0.95 | 0.95 | 0.99 | 0.96 | 0.00 | 0.00 | 0.00 | 0.00 |
| 320 | 53.6 | 12.432 | 0.98 | 0.95 | 0.94 | 0.99 | 0.96 | 0.00 | 0.00 | 0.00 | 0.00 |
| 360 | 62.4 | 12.401 | 0.98 | 0.94 | 0.94 | 0.98 | 0.96 | 0.00 | 0.00 | 0.00 | 0.00 |
| 400 | 73.7 | 12.419 | 0.97 | 0.94 | 0.93 | 0.98 | 0.95 | 0.00 | 0.00 | 0.00 | 0.00 |
| 440 | 81.6 | 12.482 | 0.97 | 0.94 | 0.94 | 0.98 | 0.95 | 0.00 | 0.00 | 0.00 | 0.00 |
| 480 | 96.8 | 12.454 | 0.97 | 0.93 | 0.92 | 0.98 | 0.94 | 0.00 | 0.00 | 0.00 | 0.00 |
| 520 | 102.7 | 12.457 | 0.96 | 0.92 | 0.92 | 0.97 | 0.94 | 0.00 | 0.00 | 0.00 | 0.00 |
| 560 | 113.1 | 12.544 | 0.96 | 0.92 | 0.92 | 0.97 | 0.94 | 0.00 | 0.00 | 0.00 | 0.00 |
| 600 | 127.4 | 12.517 | 0.96 | 0.92 | 0.92 | 0.97 | 0.93 | 0.00 | 0.01 | 0.00 | 0.00 |
| 640 | 136.4 | 12.502 | 0.96 | 0.91 | 0.91 | 0.97 | 0.93 | 0.00 | 0.00 | 0.00 | 0.00 |
| 680 | 145.8 | 12.524 | 0.95 | 0.91 | 0.91 | 0.96 | 0.93 | 0.00 | 0.01 | 0.01 | 0.00 |
| 720 | 162.4 | 12.496 | 0.95 | 0.90 | 0.90 | 0.96 | 0.92 | 0.00 | 0.00 | 0.00 | 0.00 |
| 760 | 169.6 | 12.567 | 0.95 | 0.90 | 0.90 | 0.96 | 0.92 | 0.00 | 0.00 | 0.00 | 0.00 |
| 800 | 183.9 | 12.636 | 0.95 | 0.89 | 0.88 | 0.96 | 0.91 | 0.00 | 0.00 | 0.01 | 0.00 |
| 840 | 195.6 | 12.531 | 0.94 | 0.89 | 0.89 | 0.96 | 0.91 | 0.00 | 0.00 | 0.00 | 0.00 |
| 880 | 199.9 | 12.553 | 0.94 | 0.89 | 0.88 | 0.96 | 0.91 | 0.00 | 0.00 | 0.00 | 0.00 |
| 920 | 210.7 | 12.579 | 0.94 | 0.88 | 0.89 | 0.95 | 0.90 | 0.00 | 0.00 | 0.00 | 0.00 |
| 960 | 231.0 | 12.714 | 0.94 | 0.87 | 0.87 | 0.95 | 0.90 | 0.00 | 0.00 | 0.00 | 0.00 |
| 1000 | 235.0 | 12.703 | 0.94 | 0.88 | 0.86 | 0.95 | 0.90 | 0.00 | 0.01 | 0.00 | 0.00 |
| 1040 | 238.6 | 12.581 | 0.94 | 0.87 | 0.86 | 0.94 | 0.89 | 0.00 | 0.00 | 0.01 | 0.00 |
| 1080 | 253.7 | 12.626 | 0.94 | 0.87 | 0.88 | 0.94 | 0.89 | 0.00 | 0.00 | 0.00 | 0.00 |
| 1120 | 272.0 | 12.688 | 0.94 | 0.86 | 0.86 | 0.94 | 0.89 | 0.00 | 0.01 | 0.00 | 0.00 |
| 1160 | 277.7 | 12.693 | 0.93 | 0.85 | 0.84 | 0.93 | 0.88 | 0.00 | 0.01 | 0.00 | 0.00 |
| 1200 | 286.4 | 12.684 | 0.92 | 0.85 | 0.85 | 0.93 | 0.87 | 0.00 | 0.01 | 0.00 | 0.00 |
| 1240 | 296.2 | 12.618 | 0.92 | 0.84 | 0.85 | 0.93 | 0.87 | 0.00 | 0.00 | 0.01 | 0.00 |
| 1280 | 312.5 | 12.747 | 0.92 | 0.83 | 0.84 | 0.93 | 0.86 | 0.00 | 0.00 | 0.01 | 0.00 |
| 1320 | 331.6 | 12.858 | 0.92 | 0.84 | 0.80 | 0.93 | 0.86 | 0.00 | 0.01 | 0.01 | 0.00 |
| 1360 | 346.2 | 12.825 | 0.91 | 0.83 | 0.81 | 0.93 | 0.86 | 0.00 | 0.00 | 0.01 | 0.00 |
| 1400 | 350.3 | 12.778 | 0.91 | 0.83 | 0.82 | 0.92 | 0.86 | 0.00 | 0.01 | 0.01 | 0.01 |
| 1440 | 357.0 | 12.830 | 0.91 | 0.82 | 0.82 | 0.92 | 0.85 | 0.00 | 0.01 | 0.01 | 0.00 |
| 1480 | 360.0 | 12.826 | 0.91 | 0.82 | 0.83 | 0.92 | 0.85 | 0.00 | 0.01 | 0.01 | 0.00 |
| 1520 | 394.3 | 12.886 | 0.89 | 0.80 | 0.77 | 0.91 | 0.83 | 0.01 | 0.01 | 0.02 | 0.01 |
| 1560 | 397.0 | 13.016 | 0.90 | 0.79 | 0.79 | 0.90 | 0.83 | 0.01 | 0.01 | 0.06 | 0.01 |
| 1600 | 418.2 | 12.792 | 0.90 | 0.80 | 0.73 | 0.90 | 0.82 | 0.01 | 0.01 | 0.23 | 0.01 |
| 1640 | 428.1 | 12.909 | 0.90 | 0.80 | 0.71 | 0.90 | 0.82 | 0.01 | 0.01 | 0.19 | 0.01 |
| 1680 | 438.4 | 13.125 | 0.87 | 0.76 | 0.72 | 0.88 | 0.80 | 0.02 | 0.02 | 0.32 | 0.01 |
| 1720 | 462.7 | 13.100 | 0.88 | 0.75 | 0.71 | 0.88 | 0.79 | 0.01 | 0.01 | 0.27 | 0.01 |
| 1760 | 456.8 | 13.152 | 0.86 | 0.77 | 0.73 | 0.89 | 0.80 | 0.07 | 0.04 | 0.64 | 0.02 |
| 1800 | 475.7 | 13.124 | 0.85 | 0.75 | 0.71 | 0.87 | 0.78 | 0.06 | 0.03 | 0.28 | 0.02 |
| 1840 | 499.4 | 13.189 | 0.84 | 0.73 | 0.66 | 0.84 | 0.75 | 0.09 | 0.04 | 0.75 | 0.03 |
| 1880 | 523.5 | 13.369 | 0.82 | 0.70 | 0.57 | 0.81 | 0.72 | 0.04 | 0.05 | 1.38 | 0.04 |
| 1920 | 547.1 | 13.453 | 0.76 | 0.61 | 0.49 | 0.73 | 0.64 | 0.11 | 0.14 | 1.44 | 0.15 |
| 1960 | 598.7 | 14.393 | 0.43 | 0.24 | 0.23 | 0.37 | 0.29 | 0.73 | 1.12 | 4.08 | 0.95 |
| 2000 | 641.4 | 15.640 | 0.27 | 0.11 | 0.12 | 0.15 | 0.14 | 1.73 | 2.57 | 6.23 | 2.63 |
| 2040 | 654.5 | 16.700 | 0.11 | 0.05 | 0.07 | 0.04 | 0.06 | 2.99 | 4.42 | 8.99 | 4.69 |
| 2080 | 692.1 | 17.470 | 0.07 | 0.02 | 0.04 | 0.02 | 0.03 | 4.14 | 5.88 | 11.49 | 6.93 |
| 2120 | 721.1 | 17.388 | 0.04 | 0.02 | 0.06 | -0.01 | 0.03 | 5.50 | 8.00 | 13.80 | 8.30 |
| 2160 | 702.5 | 17.600 | 0.00 | 0.01 | 0.05 | -0.01 | 0.01 | 5.40 | 8.57 | 11.56 | 8.64 |
| 2200 | 732.0 | 18.235 | 0.02 | 0.02 | 0.03 | 0.00 | 0.02 | 4.57 | 6.80 | 16.43 | 8.43 |

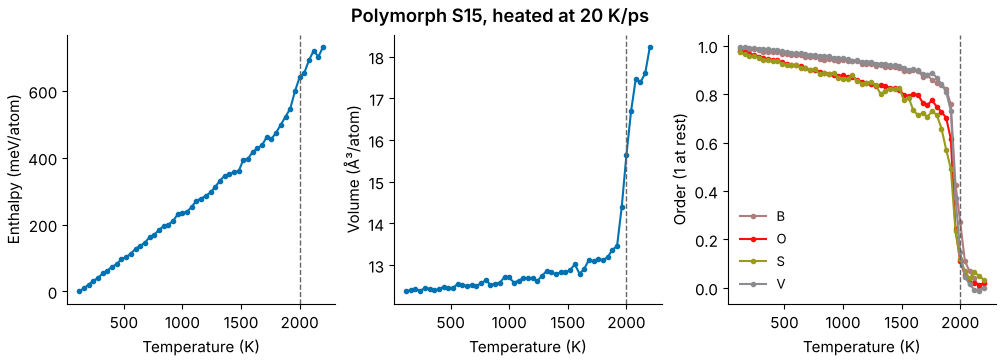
The enthalpy (from the first point), volume and each element's order as polymorph S15 is heated at 20 K/ps in the learned potential. The dashed line, at 2000 K, is where the order's mean over the atoms falls under 0.25 for good.

Heated at 20 K/ps, the crystal lost its order at about 2000 K and flowed from there. A perfect crystal with no surface superheats at this rate, so it would melt below where it flowed.

Another run, with the order's mean over the atoms, and the least move among the elements:

| T (K) | Enthalpy (meV/atom) | V (Å³/atom) | Mean order | Move |
| --- | --- | --- | --- | --- |
| 120 | 0.0 | 12.418 | 0.98 | 0.00 |
| 160 | 11.8 | 12.384 | 0.98 | 0.00 |
| 200 | 19.9 | 12.382 | 0.97 | 0.00 |
| 240 | 30.3 | 12.426 | 0.97 | 0.00 |
| 280 | 42.6 | 12.453 | 0.96 | 0.00 |
| 320 | 53.2 | 12.441 | 0.96 | 0.00 |
| 360 | 62.4 | 12.460 | 0.96 | 0.00 |
| 400 | 72.4 | 12.480 | 0.95 | 0.00 |
| 440 | 80.8 | 12.412 | 0.95 | 0.00 |
| 480 | 93.2 | 12.432 | 0.95 | 0.00 |
| 520 | 103.2 | 12.500 | 0.94 | 0.00 |
| 560 | 115.7 | 12.552 | 0.93 | 0.00 |
| 600 | 128.6 | 12.474 | 0.93 | 0.00 |
| 640 | 138.2 | 12.527 | 0.93 | 0.00 |
| 680 | 146.4 | 12.465 | 0.93 | 0.00 |
| 720 | 160.5 | 12.427 | 0.92 | 0.00 |
| 760 | 174.1 | 12.514 | 0.92 | 0.00 |
| 800 | 183.1 | 12.564 | 0.91 | 0.00 |
| 840 | 197.3 | 12.573 | 0.91 | 0.00 |
| 880 | 199.8 | 12.642 | 0.90 | 0.00 |
| 920 | 214.0 | 12.676 | 0.90 | 0.00 |
| 960 | 218.2 | 12.687 | 0.90 | 0.00 |
| 1000 | 243.3 | 12.669 | 0.88 | 0.00 |
| 1040 | 250.7 | 12.671 | 0.88 | 0.00 |
| 1080 | 258.0 | 12.578 | 0.88 | 0.00 |
| 1120 | 269.7 | 12.696 | 0.88 | 0.00 |
| 1160 | 281.4 | 12.694 | 0.88 | 0.00 |
| 1200 | 292.1 | 12.737 | 0.88 | 0.00 |
| 1240 | 297.5 | 12.668 | 0.87 | 0.00 |
| 1280 | 305.1 | 12.789 | 0.87 | 0.00 |
| 1320 | 308.9 | 12.743 | 0.87 | 0.00 |
| 1360 | 330.4 | 12.753 | 0.86 | 0.00 |
| 1400 | 358.3 | 12.869 | 0.85 | 0.00 |
| 1440 | 363.4 | 12.882 | 0.86 | 0.00 |
| 1480 | 377.1 | 13.015 | 0.83 | 0.01 |
| 1520 | 384.0 | 12.943 | 0.82 | 0.01 |
| 1560 | 401.4 | 12.911 | 0.81 | 0.01 |
| 1600 | 396.1 | 12.977 | 0.81 | 0.01 |
| 1640 | 425.7 | 12.837 | 0.82 | 0.01 |
| 1680 | 442.1 | 12.925 | 0.80 | 0.01 |
| 1720 | 457.3 | 13.184 | 0.76 | 0.03 |
| 1760 | 463.5 | 13.057 | 0.78 | 0.01 |
| 1800 | 493.5 | 13.054 | 0.74 | 0.02 |
| 1840 | 523.1 | 13.379 | 0.65 | 0.08 |
| 1880 | 547.4 | 13.609 | 0.51 | 0.29 |
| 1920 | 568.1 | 14.174 | 0.37 | 0.44 |
| 1960 | 643.7 | 15.246 | 0.15 | 1.43 |
| 2000 | 645.0 | 16.112 | 0.05 | 3.31 |
| 2040 | 670.0 | 16.513 | 0.03 | 4.10 |
| 2080 | 690.4 | 17.521 | 0.03 | 4.04 |
| 2120 | 715.2 | 17.861 | 0.03 | 4.52 |
| 2160 | 725.7 | 18.226 | 0.03 | 4.81 |

Another run, with the order's mean over the atoms, and the least move among the elements:

| T (K) | Enthalpy (meV/atom) | V (Å³/atom) | Mean order | Move |
| --- | --- | --- | --- | --- |
| 120 | 0.0 | 12.390 | 0.98 | 0.00 |
| 160 | 10.0 | 12.380 | 0.98 | 0.00 |
| 200 | 20.8 | 12.379 | 0.98 | 0.00 |
| 240 | 31.5 | 12.361 | 0.97 | 0.00 |
| 280 | 42.0 | 12.430 | 0.96 | 0.00 |
| 320 | 52.9 | 12.437 | 0.96 | 0.00 |
| 360 | 64.4 | 12.401 | 0.95 | 0.00 |
| 400 | 73.8 | 12.426 | 0.95 | 0.00 |
| 440 | 85.5 | 12.428 | 0.95 | 0.00 |
| 480 | 98.8 | 12.464 | 0.94 | 0.00 |
| 520 | 106.0 | 12.489 | 0.94 | 0.00 |
| 560 | 116.9 | 12.533 | 0.94 | 0.00 |
| 600 | 127.7 | 12.563 | 0.94 | 0.00 |
| 640 | 140.1 | 12.582 | 0.93 | 0.00 |
| 680 | 146.9 | 12.493 | 0.93 | 0.00 |
| 720 | 163.9 | 12.568 | 0.92 | 0.00 |
| 760 | 175.2 | 12.558 | 0.91 | 0.00 |
| 800 | 182.6 | 12.657 | 0.91 | 0.00 |
| 840 | 190.6 | 12.619 | 0.92 | 0.00 |
| 880 | 203.9 | 12.512 | 0.90 | 0.00 |
| 920 | 219.3 | 12.622 | 0.90 | 0.00 |
| 960 | 224.3 | 12.570 | 0.90 | 0.00 |
| 1000 | 232.3 | 12.559 | 0.90 | 0.00 |
| 1040 | 240.9 | 12.624 | 0.89 | 0.00 |
| 1080 | 254.5 | 12.691 | 0.89 | 0.00 |
| 1120 | 269.6 | 12.610 | 0.88 | 0.00 |
| 1160 | 279.0 | 12.554 | 0.88 | 0.00 |
| 1200 | 281.0 | 12.683 | 0.88 | 0.00 |
| 1240 | 299.5 | 12.744 | 0.87 | 0.00 |
| 1280 | 322.8 | 12.650 | 0.86 | 0.00 |
| 1320 | 328.0 | 12.625 | 0.85 | 0.00 |
| 1360 | 334.8 | 12.737 | 0.87 | 0.00 |
| 1400 | 344.6 | 12.715 | 0.86 | 0.00 |
| 1440 | 366.8 | 12.876 | 0.84 | 0.00 |
| 1480 | 366.8 | 12.691 | 0.85 | 0.00 |
| 1520 | 387.0 | 12.771 | 0.83 | 0.00 |
| 1560 | 397.4 | 12.827 | 0.81 | 0.01 |
| 1600 | 416.6 | 12.969 | 0.82 | 0.01 |
| 1640 | 435.7 | 12.831 | 0.82 | 0.01 |
| 1680 | 432.3 | 13.067 | 0.80 | 0.01 |
| 1720 | 447.8 | 13.090 | 0.79 | 0.01 |
| 1760 | 466.6 | 13.108 | 0.78 | 0.02 |
| 1800 | 470.8 | 13.114 | 0.78 | 0.02 |
| 1840 | 478.6 | 13.051 | 0.79 | 0.02 |
| 1880 | 512.7 | 13.251 | 0.75 | 0.01 |
| 1920 | 531.0 | 13.446 | 0.66 | 0.06 |
| 1960 | 563.8 | 14.001 | 0.48 | 0.35 |
| 2000 | 627.8 | 14.982 | 0.19 | 1.00 |
| 2040 | 635.7 | 16.133 | 0.08 | 2.28 |
| 2080 | 670.7 | 16.969 | 0.03 | 4.72 |
| 2120 | 710.2 | 17.167 | 0.03 | 4.38 |
| 2160 | 704.0 | 17.458 | 0.02 | 6.68 |
| 2200 | 714.9 | 18.113 | 0.02 | 4.73 |

Read in the same way, the runs give:

| Run | Order lost (K) | Flows (K) |
| --- | --- | --- |
| 1 | 2000 | 2000 |
| 2 | 1960 | 2000 |
| 3 | 2000 | 2040 |

Over 3 independent heating runs the order was lost at 1987 ± 20 K. That error is the runs' scatter, and leaves out the potential's own. It is the standard error of the mean, or half the step between rows if that is larger.

### The crystal beside its own melt

A second copy of the box was melted, and cooled to 1440 K. That melt and the crystal were each followed there for 8 ps at zero pressure. The enthalpy is from the crystal at rest. Errors are from five blocks, and are doubled, since blocks so short are correlated.

|  | Enthalpy (meV/atom) | V (Å³/atom) |
| --- | --- | --- |
| Crystal | 396.5 ± 3.7 | 12.835 ± 0.079 |
| Melt | 497.0 ± 6.1 | 17.052 ± 0.121 |

So the heat of melting at that temperature is 497.0 − 396.5 = 101 ± 7 meV per atom, and the volume changes by 17.052/12.835 − 1 = 33%. A melt that is thick at that temperature may not have had time to settle, which those errors leave out.

A surface takes away the barrier to melting, so such a melt was stacked on a slab of the crystal 33.7 Å thick, cut across the c axis where that leaves the least dipole. That gave 1296 atoms, 57.8 Å long, with two interfaces of 329 Å². Copies settled for 4 ps at each temperature and then ran for 40 ps at zero pressure. Melting takes up heat and freezing gives it out, so the enthalpy shows which side grows. The table has it in meV per atom, from the mean of each run's first three values.

| Time (ps) | 1140 K | 1290 K | 1430 K | 1570 K | 1710 K | 1860 K |
| --- | --- | --- | --- | --- | --- | --- |
| 1 | -0.3 | 0.6 | 3.3 | -7.2 | -2.8 | -14.1 |
| 3 | -1.2 | -0.5 | -4.8 | -0.6 | -2.4 | -0.4 |
| 5 | 1.5 | 0.0 | 1.5 | 7.8 | 5.1 | 14.5 |
| 7 | -7.2 | -1.5 | -1.8 | 2.8 | 0.0 | 24.5 |
| 9 | -4.1 | -3.1 | -4.0 | -1.3 | 5.7 | 22.1 |
| 11 | -1.6 | 1.7 | -2.4 | -0.9 | 22.3 | 27.7 |
| 13 | -7.0 | -2.2 | -5.8 | 7.3 | 27.2 | 36.8 |
| 15 | -3.3 | 0.6 | -9.4 | -3.1 | 20.4 | 36.6 |
| 17 | -1.9 | 1.0 | -3.2 | -2.8 | 32.8 | 32.9 |
| 19 | -2.0 | -2.2 | -0.9 | -8.8 | 35.9 | 24.5 |
| 21 | -6.0 | -5.4 | -1.6 | -1.9 | 28.7 | 23.7 |
| 23 | -7.3 | -0.3 | -7.9 | 6.1 | 40.6 | 24.4 |
| 25 | -9.1 | -2.5 | -7.1 | 6.5 | 47.1 | 28.2 |
| 27 | -10.2 | 2.3 | -11.6 | -10.9 | 39.2 | 35.7 |
| 29 | -7.3 | -1.7 | -6.1 | 0.6 | 39.0 | 24.0 |
| 31 | -11.8 | -0.1 | -7.7 | 8.0 | 34.2 | 28.2 |
| 33 | -10.3 | -1.8 | -4.5 | 3.4 | 35.9 | 33.4 |
| 35 | -12.7 | -1.9 | -5.7 | 1.4 | 39.5 | 19.6 |
| 37 | -9.2 | -5.5 | -11.6 | 11.9 | 45.1 | 20.9 |
| 39 | -6.8 | -7.1 | -1.7 | 7.0 | 41.8 | 35.7 |

The mean of the last three values, over the heat of melting of 101 meV per atom, is the run's rise, which is about the share of the box that melted between those times. It misses what melted sooner, so it can be small in a hot run whose slab has gone. Its error is from the scatter between successive values, taken 1.6 times since they are correlated. The table also gives the share of each element's atoms in the slab that ended within 1.5 Å of where they began, and the share of the melt's atoms within 0.7 Å of the crystal's lattice, carried on beyond its faces, at the start and at the end. A run melts if its rise is over 6% and over twice its error. If instead no element kept 30% of its places, its slab counts as gone, by melting while it settled, provided that a colder run melted. Otherwise it has only left its places, as sliding would do too. It grows if half the melt ends on the lattice, or if the enthalpy fell by 6% and the share on the lattice rose by 10 points, since a cold melt also gives out heat by relaxing.

| T (K) | Rise (%) | B kept (%) | O kept (%) | S kept (%) | V kept (%) | Melt on the lattice (%) | Verdict |
| --- | --- | --- | --- | --- | --- | --- | --- |
| 1140 | -10 ± 3 | 85 | 84 | 85 | 86 | 3 to 3 | steady |
| 1290 | -5 ± 3 | 83 | 79 | 73 | 81 | 4 to 2 | steady |
| 1430 | -6 ± 4 | 78 | 77 | 56 | 76 | 3 to 4 | steady |
| 1570 | 7 ± 7 | 72 | 71 | 45 | 72 | 4 to 5 | steady |
| 1710 | 42 ± 6 | 5 | 3 | 1 | 1 | 2 to 2 | melts |
| 1860 | 25 ± 7 | 1 | 2 | 0 | 0 | 5 to 5 | melts |

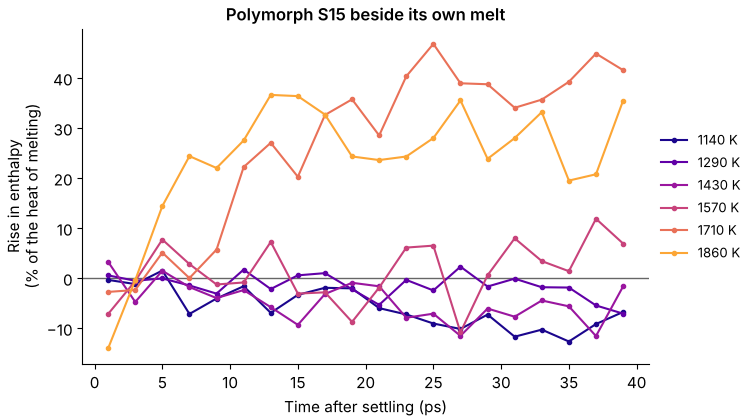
The enthalpy of a box of polymorph S15 and its melt against time, at 6 temperatures, from each run's start and as a share of the heat of melting. A rising line is melting, and a falling one is growth or a relaxing melt. A level line is a slab that neither melts nor grows, or one that has already gone.

Beside its own melt it melted from 1710 K, and at 1570 K did not clearly melt in 40 ps. It was never seen to grow, so the melting point may be well below 1710 K, and below runs in which the slab stood. A complex crystal grows far more slowly than it melts, and a slab this thin can melt a little below the bulk. This is melting to a liquid of the same composition, and a real sample may first split into other compounds, which takes longer than any of these runs.

### Runs at fixed temperatures

Independent runs began from the crystal at rest. Each settled for 10 ps and was measured for 20 ps at zero pressure, and then ran for 20 ps in its mean cell with a weak thermostat, so that the vibrations are undisturbed. The temperatures were chosen from the runs above. The enthalpy is measured from the crystal at rest, and errors are from five blocks.

| T set (K) | T found (K) | Enthalpy (meV/atom) | V (Å³/atom) | a (Å) | b (Å) | c (Å) | α (°) | β (°) | γ (°) |
| --- | --- | --- | --- | --- | --- | --- | --- | --- | --- |
| 300 | 301 | 78.9 ± 0.4 | 12.415 ± 0.002 | 6.027 ± 0.001 | 6.361 ± 0.004 | 8.724 ± 0.004 | 95.18 ± 0.12 | 105.95 ± 0.06 | 109.04 ± 0.03 |
| 600 | 601 | 159.3 ± 1.0 | 12.506 ± 0.017 | 6.036 ± 0.004 | 6.364 ± 0.004 | 8.775 ± 0.014 | 94.93 ± 0.20 | 106.06 ± 0.13 | 109.14 ± 0.04 |
| 875 | 881 | 235.4 ± 2.5 | 12.572 ± 0.016 | 6.042 ± 0.003 | 6.369 ± 0.004 | 8.806 ± 0.009 | 94.73 ± 0.15 | 106.11 ± 0.18 | 109.21 ± 0.04 |
| 1150 | 1161 | 314.1 ± 2.9 | 12.716 ± 0.016 | 6.045 ± 0.006 | 6.359 ± 0.013 | 8.896 ± 0.011 | 93.98 ± 0.39 | 106.00 ± 0.30 | 109.35 ± 0.18 |
| 1450 | 1439 | 393.3 ± 3.8 | 12.810 ± 0.014 | 6.043 ± 0.003 | 6.380 ± 0.007 | 8.941 ± 0.015 | 94.40 ± 0.14 | 105.93 ± 0.12 | 109.28 ± 0.12 |

A run that is still changing shows a drift. These are successive tenths of each measured stretch, as the enthalpy in meV per atom and V in Å³ per atom.

| Tenth | 300 K | 600 K | 875 K | 1150 K | 1450 K |
| --- | --- | --- | --- | --- | --- |
| 1 | 77.6, 12.396 | 158.4, 12.574 | 230.1, 12.651 | 326.6, 12.842 | 385.5, 12.855 |
| 2 | 77.4, 12.426 | 159.0, 12.502 | 229.2, 12.602 | 314.9, 12.710 | 399.4, 12.790 |
| 3 | 80.4, 12.431 | 150.5, 12.498 | 223.2, 12.538 | 317.4, 12.708 | 399.2, 12.821 |
| 4 | 78.2, 12.395 | 162.0, 12.444 | 236.0, 12.535 | 322.2, 12.688 | 414.9, 12.823 |
| 5 | 77.6, 12.459 | 162.7, 12.526 | 239.8, 12.575 | 313.4, 12.695 | 396.5, 12.753 |
| 6 | 79.6, 12.386 | 161.4, 12.557 | 242.9, 12.548 | 299.6, 12.711 | 391.9, 12.759 |
| 7 | 79.2, 12.390 | 163.0, 12.491 | 242.8, 12.598 | 303.7, 12.734 | 384.9, 12.861 |
| 8 | 78.8, 12.433 | 157.8, 12.546 | 236.8, 12.506 | 312.5, 12.644 | 385.9, 12.755 |
| 9 | 78.4, 12.388 | 159.7, 12.445 | 240.7, 12.510 | 316.3, 12.700 | 388.2, 12.832 |
| 10 | 81.6, 12.446 | 158.8, 12.478 | 232.9, 12.654 | 314.2, 12.730 | 386.9, 12.848 |

Straight lines were put through the runs at 300, 600, 875, 1150 and 1450 K. They take the two coldest runs, and further ones for as long as the framework stands, no element diffuses and the relaxed frame stays within 3 meV per atom of the coldest's (below). A line's slope is Σ (T − T̄) y / Σ (T − T̄)², where T is the temperature found and Σ (T − T̄)² = 804467 K². With y = ln V, the volume's expansion is 22.472/804467 = 28 ± 2 × 10⁻⁶/K. The same for a, b and c gives 2 ± 1, 2 ± 1 and 22 ± 2 × 10⁻⁶/K. With y the enthalpy in meV, the heat capacity is 222251/804467 = 0.2763 meV/K per atom, or 3.21 ± 0.03 k. The errors are from the blocks' errors, or from the points' scatter about the line where that is larger. These are means over that range with classical nuclei, and a classical harmonic crystal has exactly 3 k.

### Whether it survives

The last frame of each run was relaxed at 0 K, cell and all. A crystal that only vibrated returns to its starting energy, one that gathered defects ends above it, and an end below it is a lower structure or distortion that this box can hold. The framework counts as standing if the order's mean over the atoms is over 0.2 and some element's is over 0.3.

| T (K) | B order | O order | S order | V order | Mean order | Relaxed energy (meV/atom) | Relaxed V (Å³/atom) | Atoms off their sites |
| --- | --- | --- | --- | --- | --- | --- | --- | --- |
| 300 | 0.98 | 0.95 | 0.95 | 0.99 | 0.96 | 0.5 | 12.332 | 0 |
| 600 | 0.96 | 0.92 | 0.92 | 0.97 | 0.93 | 1.2 | 12.311 | 0 |
| 875 | 0.95 | 0.88 | 0.89 | 0.95 | 0.91 | 2.9 | 12.259 | 5 O |
| 1150 | 0.93 | 0.85 | 0.84 | 0.93 | 0.87 | 3.0 | 12.265 | 5 O |
| 1450 | 0.90 | 0.81 | 0.76 | 0.91 | 0.83 | 2.8 | 12.246 | 11 O |

The framework stood for 50 ps at 300, 600, 875, 1150 and 1450 K. Relaxed at 0 K, the last frame from 300 K returned to the starting structure. That from 1150 K ended 3.0 meV per atom above the starting structure, with 5 atoms more than 0.7 Å from any starting site of their element, and 600, 875 and 1450 K gave a higher state too. No element's own diffusion was resolved while the framework stood.

### Thermal motion

The atoms' paths were followed over the last 40 ps of each run.

The mean squared displacement of B, in Å²:

| Time (ps) | 300 K | 600 K | 875 K | 1150 K | 1450 K |
| --- | --- | --- | --- | --- | --- |
| 0.05 | 0.019 | 0.038 | 0.055 | 0.077 | 0.098 |
| 0.10 | 0.031 | 0.061 | 0.089 | 0.124 | 0.160 |
| 0.15 | 0.036 | 0.069 | 0.098 | 0.137 | 0.176 |
| 0.25 | 0.043 | 0.081 | 0.111 | 0.156 | 0.194 |
| 0.45 | 0.041 | 0.075 | 0.099 | 0.144 | 0.175 |
| 0.75 | 0.036 | 0.063 | 0.091 | 0.130 | 0.169 |
| 1.35 | 0.039 | 0.072 | 0.100 | 0.143 | 0.180 |
| 2.30 | 0.038 | 0.070 | 0.096 | 0.138 | 0.173 |
| 4.00 | 0.038 | 0.070 | 0.096 | 0.140 | 0.170 |
| 6.00 | 0.037 | 0.074 | 0.097 | 0.140 | 0.171 |
| 8.00 | 0.038 | 0.073 | 0.101 | 0.135 | 0.167 |
| 10.00 | 0.038 | 0.075 | 0.097 | 0.139 | 0.172 |
| 12.00 | 0.039 | 0.070 | 0.106 | 0.141 | 0.169 |
| 14.00 | 0.037 | 0.075 | 0.103 | 0.133 | 0.173 |
| 16.00 | 0.039 | 0.067 | 0.098 | 0.145 | 0.175 |

The mean squared displacement of O, in Å²:

| Time (ps) | 300 K | 600 K | 875 K | 1150 K | 1450 K |
| --- | --- | --- | --- | --- | --- |
| 0.05 | 0.039 | 0.078 | 0.114 | 0.156 | 0.195 |
| 0.10 | 0.059 | 0.115 | 0.165 | 0.225 | 0.285 |
| 0.15 | 0.065 | 0.125 | 0.177 | 0.241 | 0.306 |
| 0.25 | 0.076 | 0.141 | 0.193 | 0.262 | 0.324 |
| 0.45 | 0.075 | 0.130 | 0.170 | 0.237 | 0.286 |
| 0.75 | 0.068 | 0.116 | 0.165 | 0.226 | 0.285 |
| 1.35 | 0.073 | 0.125 | 0.173 | 0.238 | 0.295 |
| 2.30 | 0.070 | 0.125 | 0.170 | 0.235 | 0.291 |
| 4.00 | 0.071 | 0.127 | 0.172 | 0.235 | 0.292 |
| 6.00 | 0.067 | 0.127 | 0.168 | 0.238 | 0.287 |
| 8.00 | 0.067 | 0.131 | 0.180 | 0.230 | 0.285 |
| 10.00 | 0.071 | 0.128 | 0.174 | 0.231 | 0.284 |
| 12.00 | 0.069 | 0.126 | 0.179 | 0.238 | 0.290 |
| 14.00 | 0.068 | 0.130 | 0.174 | 0.230 | 0.284 |
| 16.00 | 0.070 | 0.122 | 0.176 | 0.235 | 0.291 |

The mean squared displacement of S, in Å²:

| Time (ps) | 300 K | 600 K | 875 K | 1150 K | 1450 K |
| --- | --- | --- | --- | --- | --- |
| 0.05 | 0.036 | 0.072 | 0.106 | 0.145 | 0.180 |
| 0.10 | 0.071 | 0.142 | 0.212 | 0.296 | 0.385 |
| 0.15 | 0.099 | 0.191 | 0.283 | 0.388 | 0.509 |
| 0.25 | 0.105 | 0.190 | 0.273 | 0.386 | 0.528 |
| 0.45 | 0.106 | 0.152 | 0.199 | 0.267 | 0.346 |
| 0.75 | 0.084 | 0.145 | 0.212 | 0.296 | 0.412 |
| 1.35 | 0.093 | 0.152 | 0.225 | 0.310 | 0.418 |
| 2.30 | 0.093 | 0.156 | 0.216 | 0.302 | 0.400 |
| 4.00 | 0.093 | 0.154 | 0.217 | 0.300 | 0.409 |
| 6.00 | 0.094 | 0.156 | 0.226 | 0.299 | 0.400 |
| 8.00 | 0.090 | 0.154 | 0.221 | 0.286 | 0.402 |
| 10.00 | 0.088 | 0.155 | 0.210 | 0.298 | 0.401 |
| 12.00 | 0.091 | 0.150 | 0.222 | 0.300 | 0.419 |
| 14.00 | 0.096 | 0.162 | 0.233 | 0.287 | 0.409 |
| 16.00 | 0.091 | 0.153 | 0.226 | 0.298 | 0.407 |

The mean squared displacement of V, in Å²:

| Time (ps) | 300 K | 600 K | 875 K | 1150 K | 1450 K |
| --- | --- | --- | --- | --- | --- |
| 0.05 | 0.020 | 0.041 | 0.059 | 0.083 | 0.105 |
| 0.10 | 0.028 | 0.060 | 0.090 | 0.132 | 0.177 |
| 0.15 | 0.031 | 0.066 | 0.100 | 0.147 | 0.200 |
| 0.25 | 0.034 | 0.071 | 0.104 | 0.152 | 0.205 |
| 0.45 | 0.030 | 0.063 | 0.088 | 0.135 | 0.178 |
| 0.75 | 0.026 | 0.056 | 0.087 | 0.128 | 0.178 |
| 1.35 | 0.028 | 0.063 | 0.095 | 0.138 | 0.184 |
| 2.30 | 0.028 | 0.062 | 0.090 | 0.134 | 0.182 |
| 4.00 | 0.028 | 0.063 | 0.088 | 0.138 | 0.180 |
| 6.00 | 0.030 | 0.066 | 0.089 | 0.135 | 0.178 |
| 8.00 | 0.027 | 0.063 | 0.093 | 0.137 | 0.181 |
| 10.00 | 0.027 | 0.067 | 0.096 | 0.136 | 0.177 |
| 12.00 | 0.029 | 0.063 | 0.094 | 0.137 | 0.178 |
| 14.00 | 0.029 | 0.065 | 0.094 | 0.128 | 0.179 |
| 16.00 | 0.030 | 0.060 | 0.090 | 0.135 | 0.180 |

U is the variance of an atom's position along one direction, for the atoms that kept to one site, with their mean position over each picosecond within 1 Å of it, and B = 8π²U is the thermal factor that diffraction would measure. Their errors are from the scatter among copies of one site, and from how far the run was off its temperature, and are doubled, since the copies don't move independently. The counts and the furthest move compare an atom's mean position in the last picosecond with that in the first, so they leave out vibration and fast turning. D is a sixth of the slope of the mean squared displacement, between a tenth and four tenths of the run. It is resolved if it's over three times its error, from resampling the atoms, and ten atoms went beyond 2 Å, or if it's over twice its error and five went beyond 6 Å. The element then diffuses if two went beyond 6 Å, and otherwise D is an upper limit. Short of that, it changes place if any atom went beyond 2 Å, and strays if over a quarter of its atoms didn't keep to one site. Otherwise it vibrates, off its site if half its atoms ended over 0.5 Å from any.

| T (K) | Element | Atoms | Kept one site | Median from a site (Å) | U (Å²) | B (Å²) | Over 2 Å | Over 6 Å | Furthest (Å) | D (cm²/s) | Verdict |
| --- | --- | --- | --- | --- | --- | --- | --- | --- | --- | --- | --- |
| 300 | B | 72 | 72 | 0.04 | 0.0065 ± 0.0001 | 0.51 ± 0.01 | 0 | 0 | 0.1 | not resolved | vibrates |
| 300 | O | 216 | 216 | 0.03 | 0.0119 ± 0.0002 | 0.94 ± 0.01 | 0 | 0 | 0.3 | not resolved | vibrates |
| 300 | S | 72 | 72 | 0.03 | 0.0154 ± 0.0002 | 1.22 ± 0.02 | 0 | 0 | 0.2 | not resolved | vibrates |
| 300 | V | 72 | 72 | 0.02 | 0.0048 ± 0.0001 | 0.38 ± 0.01 | 0 | 0 | 0.1 | not resolved | vibrates |
| 600 | B | 72 | 72 | 0.07 | 0.0117 ± 0.0001 | 0.93 ± 0.01 | 0 | 0 | 0.2 | not resolved | vibrates |
| 600 | O | 216 | 216 | 0.05 | 0.0209 ± 0.0002 | 1.65 ± 0.02 | 0 | 0 | 0.4 | not resolved | vibrates |
| 600 | S | 72 | 72 | 0.06 | 0.0259 ± 0.0004 | 2.04 ± 0.03 | 0 | 0 | 0.4 | not resolved | vibrates |
| 600 | V | 72 | 72 | 0.04 | 0.0104 ± 0.0001 | 0.82 ± 0.01 | 0 | 0 | 0.2 | not resolved | vibrates |
| 875 | B | 72 | 72 | 0.08 | 0.0161 ± 0.0003 | 1.27 ± 0.02 | 0 | 0 | 0.2 | not resolved | vibrates |
| 875 | O | 216 | 216 | 0.06 | 0.0284 ± 0.0005 | 2.24 ± 0.04 | 0 | 0 | 0.4 | not resolved | vibrates |
| 875 | S | 72 | 72 | 0.06 | 0.0364 ± 0.0007 | 2.87 ± 0.05 | 0 | 0 | 0.2 | not resolved | vibrates |
| 875 | V | 72 | 72 | 0.04 | 0.0151 ± 0.0003 | 1.20 ± 0.02 | 0 | 0 | 0.2 | not resolved | vibrates |
| 1150 | B | 72 | 72 | 0.10 | 0.0229 ± 0.0005 | 1.80 ± 0.04 | 0 | 0 | 0.3 | not resolved | vibrates |
| 1150 | O | 216 | 216 | 0.08 | 0.0388 ± 0.0008 | 3.07 ± 0.06 | 0 | 0 | 0.5 | not resolved | vibrates |
| 1150 | S | 72 | 72 | 0.06 | 0.0503 ± 0.0012 | 3.97 ± 0.09 | 0 | 0 | 0.2 | not resolved | vibrates |
| 1150 | V | 72 | 72 | 0.06 | 0.0223 ± 0.0005 | 1.76 ± 0.04 | 0 | 0 | 0.2 | not resolved | vibrates |
| 1450 | B | 72 | 72 | 0.11 | 0.0287 ± 0.0006 | 2.26 ± 0.05 | 0 | 0 | 0.3 | not resolved | vibrates |
| 1450 | O | 216 | 216 | 0.10 | 0.0480 ± 0.0009 | 3.79 ± 0.07 | 0 | 0 | 0.4 | not resolved | vibrates |
| 1450 | S | 72 | 70 | 0.09 | 0.0681 ± 0.0023 | 5.38 ± 0.18 | 0 | 0 | 0.7 | not resolved | vibrates |
| 1450 | V | 72 | 72 | 0.09 | 0.0301 ± 0.0006 | 2.38 ± 0.05 | 0 | 0 | 0.3 | not resolved | vibrates |

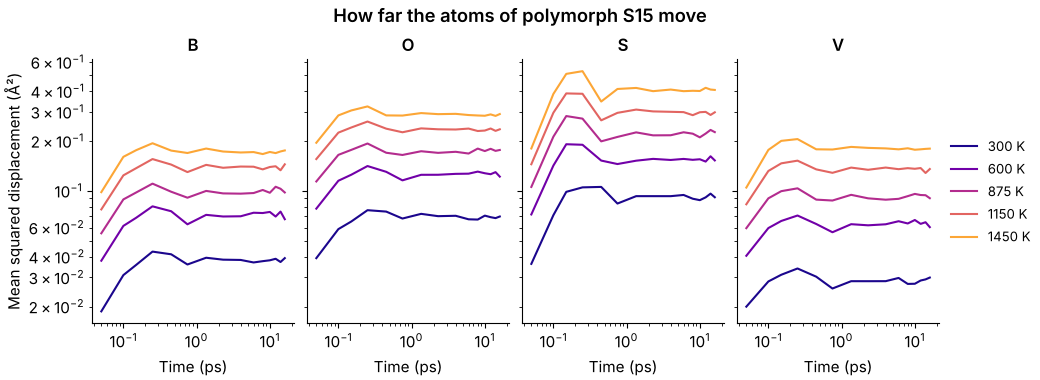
Each element's mean squared displacement against time in polymorph S15, with no defects put in. A level line is bounded motion, such as vibration or a group's turning, and one that keeps rising is hopping, diffusion or the sliding of layers or chains.

### Radial distributions

g(r) is the density of one element's atoms at a distance r from another's, over their mean density. It was gathered in the mean cell in steps of 0.05 Å, and is printed in steps of 0.1 Å from the first that isn't empty.

At 300 K:

| r (Å) | B–B | B–O | B–S | B–V | O–O | O–S | O–V | S–S | S–V | V–V |
| --- | --- | --- | --- | --- | --- | --- | --- | --- | --- | --- |
| 1.25 | 0 | 0.63 | 0 | 0 | 0 | 0 | 0 | 0 | 0 | 0 |
| 1.35 | 0 | 24.68 | 0 | 0 | 0 | 0 | 0 | 0 | 0 | 0 |
| 1.45 | 0 | 6.20 | 0 | 0 | 0 | 0 | 0 | 0 | 0 | 0 |
| 1.55 | 0 | 0.08 | 0 | 0 | 0 | 0 | 0.31 | 0 | 0 | 0 |
| 1.65 | 0 | 0 | 0 | 0 | 0 | 0 | 3.25 | 0 | 0 | 0 |
| 1.75 | 0 | 0 | 0 | 0 | 0 | 0 | 0.43 | 0 | 0 | 0 |
| 1.85 | 0 | 0 | 0 | 0 | 0 | 0 | 2.72 | 0.12 | 0 | 0 |
| 1.95 | 0 | 0 | 0 | 0 | 0 | 0 | 6.34 | 9.83 | 0 | 0 |
| 2.05 | 0 | 0 | 0 | 0 | 0 | 0 | 7.31 | 5.02 | 0 | 0 |
| 2.15 | 0 | 0 | 0 | 0 | 0 | 0 | 2.94 | 0.09 | 0 | 0 |
| 2.25 | 0 | 0 | 0 | 0 | 0.64 | 0 | 1.18 | 0.21 | 0.03 | 0 |
| 2.35 | 0.01 | 0 | 0 | 0 | 4.33 | 0 | 0.54 | 0.79 | 1.26 | 0 |
| 2.45 | 0.23 | 0 | 0 | 0 | 2.14 | 0 | 0.15 | 1.07 | 4.77 | 0 |
| 2.55 | 2.34 | 0.01 | 0 | 0 | 1.11 | 0 | 0.04 | 1.23 | 3.08 | 0 |
| 2.65 | 4.78 | 0.04 | 0 | 0.01 | 2.54 | 0 | 0.01 | 1.15 | 0.44 | 0 |
| 2.75 | 1.21 | 0.19 | 0 | 0.16 | 3.31 | 0.02 | 0 | 1.03 | 0.06 | 0 |
| 2.85 | 0.18 | 0.48 | 0.02 | 2.06 | 2.86 | 0.22 | 0 | 0.96 | 0 | 0 |
| 2.95 | 0.81 | 0.98 | 0.22 | 7.84 | 1.99 | 1.13 | 0.02 | 0.79 | 0 | 0.03 |
| 3.05 | 1.78 | 1.41 | 0.67 | 8.65 | 1.33 | 2.31 | 0.09 | 0.84 | 0 | 1.29 |
| 3.15 | 1.98 | 1.87 | 1.19 | 4.65 | 0.88 | 2.37 | 0.44 | 1.20 | 0 | 6.34 |
| 3.25 | 1.03 | 2.38 | 1.42 | 1.94 | 0.67 | 1.79 | 0.95 | 2.27 | 0.03 | 3.74 |
| 3.35 | 0.30 | 2.44 | 1.14 | 0.31 | 0.53 | 1.65 | 1.13 | 2.91 | 0.42 | 0.93 |
| 3.45 | 0.03 | 2.86 | 1.16 | 0.03 | 0.39 | 1.72 | 1.24 | 1.71 | 1.60 | 1.23 |
| 3.55 | 0 | 2.57 | 1.52 | 0 | 0.27 | 1.56 | 1.74 | 0.74 | 2.03 | 2.03 |
| 3.65 | 0.06 | 1.17 | 2.05 | 0 | 0.24 | 1.09 | 2.36 | 0.65 | 1.12 | 2.65 |
| 3.75 | 0.44 | 0.97 | 2.20 | 0.02 | 0.37 | 0.76 | 1.87 | 0.48 | 0.72 | 0.48 |
| 3.85 | 1.58 | 1.51 | 1.78 | 0.15 | 0.88 | 0.55 | 1.29 | 0.31 | 0.82 | 0.01 |
| 3.95 | 2.49 | 1.64 | 1.22 | 0.68 | 1.25 | 0.44 | 1.18 | 0.08 | 1.12 | 0 |
| 4.05 | 2.18 | 1.09 | 1.13 | 1.29 | 1.09 | 0.41 | 1.38 | 0.05 | 1.18 | 0.02 |
| 4.15 | 1.43 | 0.42 | 1.12 | 1.73 | 0.98 | 0.41 | 1.63 | 0.09 | 0.88 | 0.12 |
| 4.25 | 0.81 | 0.20 | 0.73 | 1.78 | 0.90 | 0.50 | 1.40 | 0.17 | 0.43 | 0.53 |
| 4.35 | 0.17 | 0.24 | 0.51 | 2.11 | 0.72 | 0.78 | 0.77 | 0.41 | 0.27 | 0.73 |
| 4.45 | 0.03 | 0.19 | 0.88 | 2.23 | 0.95 | 1.09 | 0.92 | 0.76 | 0.62 | 0.78 |
| 4.55 | 0 | 0.29 | 1.01 | 1.41 | 1.47 | 1.06 | 1.14 | 1.26 | 1.42 | 1.36 |
| 4.65 | 0 | 0.61 | 0.95 | 0.86 | 1.47 | 1.00 | 1.05 | 1.79 | 1.99 | 1.57 |
| 4.75 | 0 | 0.77 | 0.82 | 0.33 | 1.09 | 1.14 | 0.62 | 2.28 | 1.87 | 0.60 |
| 4.85 | 0.02 | 0.80 | 0.67 | 0.22 | 1.20 | 1.18 | 0.56 | 2.20 | 1.44 | 0.24 |
| 4.95 | 0.49 | 1.22 | 0.49 | 0.49 | 1.49 | 1.32 | 0.47 | 1.48 | 1.13 | 0.98 |
| 5.05 | 1.55 | 1.03 | 0.52 | 0.45 | 1.37 | 1.26 | 0.28 | 0.80 | 1.04 | 1.41 |
| 5.15 | 1.19 | 0.69 | 0.74 | 0.14 | 0.96 | 1.08 | 0.36 | 0.37 | 0.76 | 0.84 |
| 5.25 | 1.09 | 0.63 | 1.13 | 0.22 | 0.67 | 1.05 | 0.57 | 0.13 | 0.56 | 0.48 |
| 5.35 | 1.44 | 0.61 | 1.51 | 0.63 | 0.54 | 1.02 | 0.77 | 0.16 | 0.40 | 0.47 |
| 5.45 | 0.95 | 0.67 | 1.54 | 1.09 | 0.47 | 0.99 | 1.03 | 0.37 | 0.30 | 0.21 |
| 5.55 | 0.67 | 0.83 | 1.39 | 0.93 | 0.45 | 1.14 | 1.25 | 0.69 | 0.44 | 0.18 |
| 5.65 | 0.42 | 0.95 | 1.48 | 0.82 | 0.48 | 1.35 | 1.31 | 0.78 | 0.88 | 0.48 |
| 5.75 | 0.61 | 1.04 | 1.84 | 1.09 | 0.54 | 1.32 | 0.96 | 0.77 | 1.20 | 0.88 |
| 5.85 | 1.18 | 1.18 | 2.20 | 1.01 | 0.66 | 1.21 | 0.88 | 0.71 | 1.15 | 1.06 |
| 5.95 | 1.94 | 1.39 | 2.02 | 0.87 | 1.03 | 1.18 | 0.86 | 0.76 | 0.81 | 1.71 |

At 600 K:

| r (Å) | B–B | B–O | B–S | B–V | O–O | O–S | O–V | S–S | S–V | V–V |
| --- | --- | --- | --- | --- | --- | --- | --- | --- | --- | --- |
| 1.25 | 0 | 1.77 | 0 | 0 | 0 | 0 | 0 | 0 | 0 | 0 |
| 1.35 | 0 | 21.40 | 0 | 0 | 0 | 0 | 0 | 0 | 0 | 0 |
| 1.45 | 0 | 8.10 | 0 | 0 | 0 | 0 | 0 | 0 | 0 | 0 |
| 1.55 | 0 | 0.37 | 0 | 0 | 0 | 0 | 0.48 | 0 | 0 | 0 |
| 1.65 | 0 | 0 | 0 | 0 | 0 | 0 | 2.72 | 0 | 0 | 0 |
| 1.75 | 0 | 0 | 0 | 0 | 0 | 0 | 0.96 | 0 | 0 | 0 |
| 1.85 | 0 | 0 | 0 | 0 | 0 | 0 | 2.94 | 0.60 | 0 | 0 |
| 1.95 | 0 | 0 | 0 | 0 | 0 | 0 | 5.92 | 8.25 | 0 | 0 |
| 2.05 | 0 | 0 | 0 | 0 | 0 | 0 | 6.46 | 5.82 | 0 | 0 |
| 2.15 | 0 | 0 | 0 | 0 | 0.04 | 0 | 3.34 | 0.50 | 0 | 0 |
| 2.25 | 0.01 | 0 | 0 | 0 | 0.98 | 0 | 1.48 | 0.45 | 0.20 | 0 |
| 2.35 | 0.07 | 0 | 0 | 0 | 3.57 | 0 | 0.59 | 0.93 | 1.77 | 0 |
| 2.45 | 0.58 | 0.02 | 0 | 0 | 2.56 | 0 | 0.23 | 1.00 | 3.47 | 0 |
| 2.55 | 2.29 | 0.05 | 0 | 0.01 | 1.46 | 0 | 0.08 | 1.07 | 2.84 | 0 |
| 2.65 | 4.08 | 0.12 | 0.01 | 0.04 | 2.40 | 0.01 | 0.03 | 0.97 | 1.03 | 0 |
| 2.75 | 1.74 | 0.29 | 0.03 | 0.54 | 2.98 | 0.10 | 0.01 | 0.91 | 0.27 | 0 |
| 2.85 | 0.56 | 0.59 | 0.09 | 2.56 | 2.73 | 0.45 | 0.02 | 0.92 | 0.04 | 0.01 |
| 2.95 | 1.24 | 0.97 | 0.29 | 6.67 | 2.02 | 1.22 | 0.07 | 0.82 | 0.01 | 0.33 |
| 3.05 | 1.59 | 1.37 | 0.64 | 7.71 | 1.42 | 1.91 | 0.23 | 0.99 | 0 | 1.89 |
| 3.15 | 1.38 | 1.88 | 0.97 | 5.17 | 0.97 | 2.16 | 0.51 | 1.36 | 0.01 | 4.21 |
| 3.25 | 0.87 | 2.23 | 1.12 | 2.23 | 0.70 | 1.89 | 0.89 | 2.12 | 0.13 | 3.82 |
| 3.35 | 0.40 | 2.53 | 1.23 | 0.65 | 0.55 | 1.65 | 1.09 | 2.42 | 0.53 | 2.03 |
| 3.45 | 0.11 | 2.60 | 1.28 | 0.12 | 0.41 | 1.51 | 1.26 | 1.93 | 1.40 | 1.40 |
| 3.55 | 0.05 | 2.43 | 1.49 | 0.02 | 0.35 | 1.38 | 1.66 | 0.92 | 1.75 | 2.22 |
| 3.65 | 0.15 | 1.45 | 1.74 | 0.01 | 0.32 | 1.12 | 1.91 | 0.61 | 1.21 | 2.03 |
| 3.75 | 0.71 | 1.10 | 1.86 | 0.04 | 0.49 | 0.86 | 1.85 | 0.46 | 0.87 | 0.75 |
| 3.85 | 1.60 | 1.39 | 1.70 | 0.24 | 0.84 | 0.62 | 1.47 | 0.31 | 0.83 | 0.09 |
| 3.95 | 2.30 | 1.51 | 1.53 | 0.67 | 1.09 | 0.50 | 1.28 | 0.20 | 0.97 | 0.01 |
| 4.05 | 1.90 | 1.06 | 1.32 | 1.16 | 1.07 | 0.44 | 1.46 | 0.17 | 0.99 | 0.04 |
| 4.15 | 1.51 | 0.57 | 1.08 | 1.58 | 0.96 | 0.44 | 1.57 | 0.19 | 0.87 | 0.13 |
| 4.25 | 0.71 | 0.30 | 0.95 | 2.02 | 0.84 | 0.56 | 1.40 | 0.31 | 0.64 | 0.35 |
| 4.35 | 0.30 | 0.23 | 0.77 | 2.20 | 0.83 | 0.79 | 0.98 | 0.56 | 0.56 | 0.64 |
| 4.45 | 0.05 | 0.27 | 0.86 | 2.03 | 1.03 | 0.99 | 0.89 | 0.85 | 0.82 | 0.90 |
| 4.55 | 0.02 | 0.38 | 0.86 | 1.48 | 1.30 | 1.10 | 1.02 | 1.35 | 1.34 | 1.16 |
| 4.65 | 0 | 0.57 | 0.85 | 0.79 | 1.40 | 1.11 | 0.99 | 1.58 | 1.61 | 1.40 |
| 4.75 | 0.01 | 0.68 | 0.80 | 0.41 | 1.26 | 1.11 | 0.73 | 1.77 | 1.62 | 0.86 |
| 4.85 | 0.11 | 0.88 | 0.70 | 0.31 | 1.24 | 1.15 | 0.61 | 1.78 | 1.40 | 0.57 |
| 4.95 | 0.54 | 1.04 | 0.57 | 0.36 | 1.33 | 1.22 | 0.43 | 1.49 | 1.18 | 0.86 |
| 5.05 | 1.17 | 1.00 | 0.57 | 0.41 | 1.22 | 1.19 | 0.35 | 0.96 | 1.00 | 1.14 |
| 5.15 | 1.30 | 0.75 | 0.73 | 0.30 | 0.97 | 1.17 | 0.40 | 0.59 | 0.85 | 0.90 |
| 5.25 | 1.19 | 0.64 | 1.06 | 0.33 | 0.76 | 1.08 | 0.54 | 0.32 | 0.64 | 0.56 |
| 5.35 | 1.21 | 0.64 | 1.36 | 0.63 | 0.60 | 1.05 | 0.76 | 0.36 | 0.50 | 0.37 |
| 5.45 | 0.95 | 0.70 | 1.48 | 0.93 | 0.52 | 1.06 | 0.99 | 0.46 | 0.50 | 0.35 |
| 5.55 | 0.73 | 0.79 | 1.48 | 0.91 | 0.49 | 1.14 | 1.22 | 0.59 | 0.66 | 0.29 |
| 5.65 | 0.55 | 0.94 | 1.55 | 0.91 | 0.51 | 1.23 | 1.22 | 0.67 | 0.85 | 0.44 |
| 5.75 | 0.63 | 1.09 | 1.76 | 0.96 | 0.55 | 1.26 | 1.05 | 0.75 | 1.02 | 0.65 |
| 5.85 | 1.09 | 1.22 | 1.90 | 0.98 | 0.70 | 1.23 | 0.90 | 0.71 | 1.02 | 1.10 |
| 5.95 | 1.67 | 1.40 | 2.00 | 0.88 | 0.94 | 1.26 | 0.86 | 0.82 | 0.83 | 1.55 |

At 875 K:

| r (Å) | B–B | B–O | B–S | B–V | O–O | O–S | O–V | S–S | S–V | V–V |
| --- | --- | --- | --- | --- | --- | --- | --- | --- | --- | --- |
| 1.25 | 0 | 2.52 | 0 | 0 | 0 | 0 | 0 | 0 | 0 | 0 |
| 1.35 | 0 | 19.72 | 0 | 0 | 0 | 0 | 0 | 0 | 0 | 0 |
| 1.45 | 0 | 8.73 | 0 | 0 | 0 | 0 | 0 | 0 | 0 | 0 |
| 1.55 | 0 | 0.72 | 0 | 0 | 0 | 0 | 0.52 | 0 | 0 | 0 |
| 1.65 | 0 | 0.04 | 0 | 0 | 0 | 0 | 2.49 | 0 | 0 | 0 |
| 1.75 | 0 | 0 | 0 | 0 | 0 | 0 | 1.37 | 0 | 0 | 0 |
| 1.85 | 0 | 0 | 0 | 0 | 0 | 0 | 3.12 | 0.97 | 0 | 0 |
| 1.95 | 0 | 0 | 0 | 0 | 0 | 0 | 5.62 | 7.52 | 0 | 0 |
| 2.05 | 0 | 0 | 0 | 0 | 0 | 0 | 5.81 | 5.71 | 0 | 0 |
| 2.15 | 0 | 0 | 0 | 0 | 0.09 | 0 | 3.56 | 1.01 | 0.04 | 0 |
| 2.25 | 0.04 | 0 | 0 | 0 | 1.17 | 0 | 1.58 | 0.66 | 0.42 | 0 |
| 2.35 | 0.11 | 0.01 | 0 | 0 | 3.19 | 0 | 0.65 | 0.84 | 1.80 | 0 |
| 2.45 | 0.72 | 0.04 | 0 | 0 | 2.71 | 0 | 0.30 | 0.90 | 3.01 | 0 |
| 2.55 | 2.36 | 0.07 | 0 | 0.01 | 1.69 | 0.01 | 0.12 | 0.96 | 2.37 | 0 |
| 2.65 | 3.74 | 0.18 | 0.02 | 0.14 | 2.35 | 0.05 | 0.06 | 0.99 | 1.36 | 0 |
| 2.75 | 1.93 | 0.33 | 0.06 | 0.81 | 2.76 | 0.20 | 0.04 | 0.88 | 0.43 | 0 |
| 2.85 | 0.82 | 0.60 | 0.17 | 2.87 | 2.52 | 0.59 | 0.05 | 0.84 | 0.12 | 0.06 |
| 2.95 | 1.11 | 0.97 | 0.40 | 6.02 | 2.04 | 1.23 | 0.12 | 0.89 | 0.04 | 0.45 |
| 3.05 | 1.41 | 1.39 | 0.65 | 7.14 | 1.45 | 1.80 | 0.28 | 1.08 | 0.01 | 1.68 |
| 3.15 | 1.30 | 1.80 | 0.82 | 5.12 | 1.03 | 1.98 | 0.53 | 1.37 | 0.04 | 3.83 |
| 3.25 | 0.83 | 2.20 | 1.01 | 2.45 | 0.79 | 1.82 | 0.85 | 2.03 | 0.20 | 3.73 |
| 3.35 | 0.42 | 2.41 | 1.20 | 0.86 | 0.58 | 1.67 | 1.10 | 2.19 | 0.65 | 2.28 |
| 3.45 | 0.17 | 2.57 | 1.32 | 0.27 | 0.45 | 1.42 | 1.26 | 1.83 | 1.18 | 1.77 |
| 3.55 | 0.15 | 2.26 | 1.46 | 0.07 | 0.38 | 1.26 | 1.55 | 1.14 | 1.45 | 2.22 |
| 3.65 | 0.28 | 1.64 | 1.69 | 0.04 | 0.38 | 1.13 | 1.75 | 0.64 | 1.28 | 1.81 |
| 3.75 | 0.84 | 1.24 | 1.64 | 0.11 | 0.55 | 0.87 | 1.74 | 0.45 | 0.99 | 0.75 |
| 3.85 | 1.49 | 1.34 | 1.69 | 0.30 | 0.81 | 0.68 | 1.58 | 0.36 | 0.88 | 0.19 |
| 3.95 | 1.88 | 1.39 | 1.48 | 0.66 | 1.01 | 0.56 | 1.37 | 0.26 | 0.87 | 0.04 |
| 4.05 | 1.98 | 1.09 | 1.41 | 1.09 | 1.04 | 0.49 | 1.46 | 0.31 | 0.91 | 0.07 |
| 4.15 | 1.44 | 0.64 | 1.17 | 1.62 | 0.93 | 0.50 | 1.56 | 0.34 | 0.84 | 0.20 |
| 4.25 | 0.83 | 0.37 | 1.01 | 1.99 | 0.87 | 0.59 | 1.40 | 0.42 | 0.73 | 0.35 |
| 4.35 | 0.37 | 0.28 | 0.87 | 2.15 | 0.92 | 0.77 | 1.05 | 0.72 | 0.79 | 0.60 |
| 4.45 | 0.09 | 0.30 | 0.84 | 1.96 | 1.05 | 0.99 | 0.92 | 0.92 | 0.94 | 0.91 |
| 4.55 | 0.04 | 0.40 | 0.86 | 1.43 | 1.23 | 1.07 | 0.93 | 1.26 | 1.23 | 1.21 |
| 4.65 | 0.01 | 0.52 | 0.87 | 0.86 | 1.33 | 1.11 | 0.95 | 1.43 | 1.45 | 1.09 |
| 4.75 | 0.03 | 0.69 | 0.76 | 0.47 | 1.30 | 1.12 | 0.79 | 1.57 | 1.49 | 0.96 |
| 4.85 | 0.17 | 0.86 | 0.68 | 0.33 | 1.28 | 1.12 | 0.60 | 1.51 | 1.37 | 0.77 |
| 4.95 | 0.58 | 1.02 | 0.61 | 0.36 | 1.26 | 1.18 | 0.47 | 1.24 | 1.21 | 0.87 |
| 5.05 | 1.08 | 0.94 | 0.66 | 0.39 | 1.14 | 1.19 | 0.41 | 0.99 | 1.02 | 0.95 |
| 5.15 | 1.18 | 0.76 | 0.83 | 0.35 | 0.98 | 1.17 | 0.44 | 0.75 | 0.89 | 0.88 |
| 5.25 | 1.23 | 0.68 | 0.98 | 0.41 | 0.79 | 1.12 | 0.55 | 0.55 | 0.72 | 0.60 |
| 5.35 | 1.16 | 0.65 | 1.25 | 0.64 | 0.65 | 1.09 | 0.75 | 0.48 | 0.61 | 0.39 |
| 5.45 | 0.92 | 0.70 | 1.41 | 0.82 | 0.55 | 1.09 | 0.98 | 0.49 | 0.59 | 0.37 |
| 5.55 | 0.72 | 0.79 | 1.46 | 0.90 | 0.51 | 1.11 | 1.15 | 0.56 | 0.69 | 0.34 |
| 5.65 | 0.65 | 0.93 | 1.58 | 0.90 | 0.53 | 1.18 | 1.17 | 0.60 | 0.83 | 0.45 |
| 5.75 | 0.67 | 1.07 | 1.72 | 0.94 | 0.58 | 1.21 | 1.08 | 0.71 | 0.90 | 0.62 |
| 5.85 | 1.13 | 1.22 | 1.77 | 0.93 | 0.71 | 1.27 | 0.93 | 0.77 | 0.96 | 1.01 |
| 5.95 | 1.52 | 1.40 | 1.91 | 0.94 | 0.90 | 1.26 | 0.85 | 0.85 | 0.87 | 1.48 |

At 1150 K:

| r (Å) | B–B | B–O | B–S | B–V | O–O | O–S | O–V | S–S | S–V | V–V |
| --- | --- | --- | --- | --- | --- | --- | --- | --- | --- | --- |
| 1.15 | 0 | 0.01 | 0 | 0 | 0 | 0 | 0 | 0 | 0 | 0 |
| 1.25 | 0 | 3.43 | 0 | 0 | 0 | 0 | 0 | 0 | 0 | 0 |
| 1.35 | 0 | 17.78 | 0 | 0 | 0 | 0 | 0 | 0 | 0 | 0 |
| 1.45 | 0 | 9.38 | 0 | 0 | 0 | 0 | 0 | 0 | 0 | 0 |
| 1.55 | 0 | 1.24 | 0 | 0 | 0 | 0 | 0.67 | 0 | 0 | 0 |
| 1.65 | 0 | 0.09 | 0 | 0 | 0 | 0 | 2.18 | 0 | 0 | 0 |
| 1.75 | 0 | 0.01 | 0 | 0 | 0 | 0 | 1.66 | 0.03 | 0 | 0 |
| 1.85 | 0 | 0 | 0 | 0 | 0 | 0 | 3.23 | 1.39 | 0 | 0 |
| 1.95 | 0 | 0 | 0 | 0 | 0 | 0 | 5.43 | 6.61 | 0 | 0 |
| 2.05 | 0 | 0.01 | 0 | 0 | 0.01 | 0 | 5.29 | 5.76 | 0 | 0 |
| 2.15 | 0 | 0.01 | 0 | 0 | 0.19 | 0 | 3.43 | 1.65 | 0.11 | 0 |
| 2.25 | 0.03 | 0.01 | 0 | 0 | 1.28 | 0 | 1.87 | 0.81 | 0.62 | 0 |
| 2.35 | 0.31 | 0.02 | 0.01 | 0 | 2.93 | 0 | 0.86 | 0.78 | 1.75 | 0 |
| 2.45 | 0.94 | 0.06 | 0 | 0.01 | 2.78 | 0.01 | 0.41 | 0.94 | 2.38 | 0 |
| 2.55 | 2.49 | 0.10 | 0.03 | 0.03 | 2.02 | 0.03 | 0.16 | 0.82 | 2.34 | 0 |
| 2.65 | 3.34 | 0.19 | 0.05 | 0.24 | 2.27 | 0.11 | 0.10 | 0.90 | 1.37 | 0 |
| 2.75 | 2.06 | 0.38 | 0.12 | 1.06 | 2.48 | 0.31 | 0.07 | 0.86 | 0.63 | 0.03 |
| 2.85 | 0.97 | 0.64 | 0.24 | 3.00 | 2.45 | 0.63 | 0.10 | 0.93 | 0.26 | 0.18 |
| 2.95 | 1.03 | 1.01 | 0.40 | 5.48 | 1.94 | 1.19 | 0.17 | 0.89 | 0.10 | 0.67 |
| 3.05 | 1.26 | 1.39 | 0.61 | 6.54 | 1.53 | 1.57 | 0.35 | 1.06 | 0.05 | 1.77 |
| 3.15 | 1.26 | 1.80 | 0.78 | 5.01 | 1.09 | 1.76 | 0.58 | 1.40 | 0.12 | 2.91 |
| 3.25 | 0.78 | 2.09 | 1.00 | 2.77 | 0.81 | 1.68 | 0.81 | 1.91 | 0.31 | 3.42 |
| 3.35 | 0.45 | 2.36 | 1.04 | 1.25 | 0.61 | 1.58 | 1.04 | 1.96 | 0.62 | 2.65 |
| 3.45 | 0.25 | 2.45 | 1.12 | 0.42 | 0.51 | 1.42 | 1.22 | 1.79 | 1.04 | 2.22 |
| 3.55 | 0.23 | 2.25 | 1.21 | 0.13 | 0.42 | 1.29 | 1.42 | 1.26 | 1.30 | 2.29 |
| 3.65 | 0.46 | 1.64 | 1.41 | 0.07 | 0.46 | 1.14 | 1.60 | 0.81 | 1.17 | 1.69 |
| 3.75 | 0.92 | 1.35 | 1.59 | 0.11 | 0.59 | 0.92 | 1.61 | 0.51 | 1.00 | 0.80 |
| 3.85 | 1.46 | 1.33 | 1.58 | 0.30 | 0.81 | 0.74 | 1.57 | 0.42 | 0.92 | 0.24 |
| 3.95 | 1.84 | 1.34 | 1.54 | 0.63 | 0.96 | 0.64 | 1.49 | 0.33 | 0.81 | 0.08 |
| 4.05 | 1.81 | 1.12 | 1.50 | 1.06 | 0.99 | 0.56 | 1.57 | 0.37 | 0.84 | 0.07 |
| 4.15 | 1.38 | 0.75 | 1.34 | 1.62 | 0.94 | 0.53 | 1.61 | 0.44 | 0.81 | 0.17 |
| 4.25 | 0.77 | 0.44 | 1.12 | 2.07 | 0.93 | 0.59 | 1.44 | 0.63 | 0.84 | 0.28 |
| 4.35 | 0.43 | 0.30 | 1.02 | 2.17 | 0.95 | 0.72 | 1.16 | 0.72 | 0.87 | 0.54 |
| 4.45 | 0.17 | 0.36 | 0.94 | 1.94 | 1.08 | 0.94 | 1.00 | 0.96 | 1.00 | 0.95 |
| 4.55 | 0.07 | 0.44 | 0.89 | 1.40 | 1.24 | 1.01 | 0.91 | 1.16 | 1.22 | 1.07 |
| 4.65 | 0.03 | 0.51 | 0.85 | 0.83 | 1.31 | 1.09 | 0.89 | 1.37 | 1.35 | 1.06 |
| 4.75 | 0.05 | 0.68 | 0.79 | 0.57 | 1.31 | 1.12 | 0.78 | 1.38 | 1.41 | 1.03 |
| 4.85 | 0.19 | 0.83 | 0.74 | 0.39 | 1.24 | 1.12 | 0.62 | 1.30 | 1.27 | 0.88 |
| 4.95 | 0.53 | 0.93 | 0.68 | 0.36 | 1.19 | 1.16 | 0.50 | 1.23 | 1.18 | 0.87 |
| 5.05 | 0.91 | 0.92 | 0.65 | 0.37 | 1.13 | 1.19 | 0.41 | 1.02 | 1.00 | 0.94 |
| 5.15 | 1.19 | 0.79 | 0.81 | 0.39 | 0.97 | 1.21 | 0.42 | 0.79 | 0.92 | 0.76 |
| 5.25 | 1.26 | 0.71 | 0.95 | 0.49 | 0.82 | 1.11 | 0.55 | 0.64 | 0.78 | 0.62 |
| 5.35 | 1.12 | 0.65 | 1.16 | 0.60 | 0.66 | 1.12 | 0.72 | 0.52 | 0.71 | 0.46 |
| 5.45 | 0.91 | 0.71 | 1.31 | 0.82 | 0.57 | 1.09 | 0.94 | 0.56 | 0.70 | 0.40 |
| 5.55 | 0.71 | 0.80 | 1.41 | 0.90 | 0.55 | 1.13 | 1.13 | 0.60 | 0.73 | 0.37 |
| 5.65 | 0.61 | 0.94 | 1.51 | 0.91 | 0.53 | 1.14 | 1.16 | 0.65 | 0.84 | 0.41 |
| 5.75 | 0.77 | 1.08 | 1.66 | 0.83 | 0.60 | 1.17 | 1.09 | 0.71 | 0.84 | 0.60 |
| 5.85 | 1.09 | 1.27 | 1.70 | 0.84 | 0.72 | 1.21 | 0.96 | 0.75 | 0.90 | 0.97 |
| 5.95 | 1.43 | 1.38 | 1.78 | 0.85 | 0.89 | 1.24 | 0.92 | 0.83 | 0.90 | 1.36 |

At 1450 K:

| r (Å) | B–B | B–O | B–S | B–V | O–O | O–S | O–V | S–S | S–V | V–V |
| --- | --- | --- | --- | --- | --- | --- | --- | --- | --- | --- |
| 1.15 | 0 | 0.02 | 0 | 0 | 0 | 0 | 0 | 0 | 0 | 0 |
| 1.25 | 0 | 4.00 | 0 | 0 | 0 | 0 | 0 | 0 | 0 | 0 |
| 1.35 | 0 | 16.50 | 0 | 0 | 0 | 0 | 0 | 0 | 0 | 0 |
| 1.45 | 0 | 9.37 | 0 | 0 | 0 | 0 | 0.01 | 0 | 0 | 0 |
| 1.55 | 0 | 1.90 | 0 | 0 | 0 | 0 | 0.67 | 0 | 0 | 0 |
| 1.65 | 0 | 0.19 | 0 | 0 | 0 | 0 | 2.13 | 0 | 0 | 0 |
| 1.75 | 0 | 0.03 | 0 | 0 | 0 | 0 | 1.92 | 0.06 | 0 | 0 |
| 1.85 | 0 | 0.01 | 0 | 0 | 0 | 0 | 3.41 | 1.55 | 0 | 0 |
| 1.95 | 0 | 0.01 | 0 | 0 | 0 | 0 | 5.05 | 6.38 | 0 | 0 |
| 2.05 | 0 | 0.01 | 0 | 0 | 0.02 | 0 | 4.93 | 5.48 | 0.02 | 0 |
| 2.15 | 0.01 | 0.01 | 0 | 0 | 0.25 | 0 | 3.45 | 2.10 | 0.16 | 0 |
| 2.25 | 0.05 | 0.02 | 0 | 0 | 1.35 | 0 | 1.84 | 1.07 | 0.80 | 0 |
| 2.35 | 0.33 | 0.03 | 0.01 | 0.01 | 2.75 | 0 | 0.91 | 0.80 | 1.69 | 0 |
| 2.45 | 1.01 | 0.09 | 0.03 | 0.02 | 2.79 | 0.01 | 0.53 | 0.77 | 2.19 | 0 |
| 2.55 | 2.32 | 0.13 | 0.04 | 0.09 | 2.24 | 0.06 | 0.25 | 0.77 | 1.95 | 0 |
| 2.65 | 3.15 | 0.26 | 0.07 | 0.45 | 2.23 | 0.17 | 0.16 | 0.78 | 1.28 | 0.02 |
| 2.75 | 2.31 | 0.42 | 0.12 | 1.29 | 2.41 | 0.40 | 0.11 | 0.79 | 0.73 | 0.04 |
| 2.85 | 1.24 | 0.66 | 0.26 | 3.16 | 2.25 | 0.76 | 0.14 | 0.86 | 0.39 | 0.21 |
| 2.95 | 1.07 | 0.98 | 0.37 | 5.40 | 1.97 | 1.14 | 0.26 | 0.92 | 0.21 | 0.60 |
| 3.05 | 1.15 | 1.39 | 0.55 | 5.74 | 1.52 | 1.45 | 0.42 | 1.01 | 0.16 | 1.78 |
| 3.15 | 0.97 | 1.77 | 0.67 | 4.69 | 1.13 | 1.62 | 0.57 | 1.43 | 0.16 | 2.61 |
| 3.25 | 0.78 | 2.11 | 0.88 | 2.84 | 0.79 | 1.64 | 0.81 | 1.80 | 0.36 | 3.19 |
| 3.35 | 0.54 | 2.20 | 0.99 | 1.44 | 0.67 | 1.55 | 1.00 | 1.97 | 0.65 | 2.72 |
| 3.45 | 0.35 | 2.29 | 1.16 | 0.57 | 0.52 | 1.33 | 1.26 | 1.81 | 0.97 | 2.44 |
| 3.55 | 0.36 | 2.14 | 1.29 | 0.29 | 0.49 | 1.20 | 1.40 | 1.24 | 1.15 | 2.17 |
| 3.65 | 0.56 | 1.79 | 1.32 | 0.17 | 0.53 | 1.03 | 1.55 | 0.85 | 1.20 | 1.61 |
| 3.75 | 0.93 | 1.49 | 1.54 | 0.21 | 0.65 | 0.88 | 1.52 | 0.66 | 0.96 | 0.93 |
| 3.85 | 1.32 | 1.36 | 1.55 | 0.37 | 0.81 | 0.80 | 1.52 | 0.53 | 0.82 | 0.38 |
| 3.95 | 1.60 | 1.30 | 1.55 | 0.69 | 0.92 | 0.67 | 1.54 | 0.50 | 0.86 | 0.23 |
| 4.05 | 1.60 | 1.08 | 1.54 | 1.04 | 0.93 | 0.63 | 1.56 | 0.49 | 0.88 | 0.15 |
| 4.15 | 1.35 | 0.76 | 1.39 | 1.54 | 0.92 | 0.64 | 1.53 | 0.49 | 0.84 | 0.24 |
| 4.25 | 0.89 | 0.51 | 1.20 | 1.94 | 0.95 | 0.68 | 1.41 | 0.65 | 0.85 | 0.45 |
| 4.35 | 0.55 | 0.39 | 1.06 | 2.04 | 0.98 | 0.79 | 1.18 | 0.83 | 0.95 | 0.55 |
| 4.45 | 0.26 | 0.35 | 0.95 | 1.84 | 1.08 | 0.94 | 1.01 | 0.93 | 1.05 | 0.85 |
| 4.55 | 0.11 | 0.43 | 0.84 | 1.38 | 1.23 | 1.00 | 0.96 | 0.99 | 1.14 | 0.94 |
| 4.65 | 0.06 | 0.54 | 0.78 | 0.97 | 1.30 | 1.07 | 0.89 | 1.19 | 1.23 | 0.98 |
| 4.75 | 0.11 | 0.64 | 0.76 | 0.57 | 1.28 | 1.11 | 0.78 | 1.18 | 1.27 | 1.03 |
| 4.85 | 0.28 | 0.82 | 0.74 | 0.44 | 1.24 | 1.10 | 0.62 | 1.15 | 1.20 | 0.91 |
| 4.95 | 0.54 | 0.91 | 0.76 | 0.41 | 1.16 | 1.11 | 0.54 | 1.07 | 1.13 | 0.90 |
| 5.05 | 0.88 | 0.87 | 0.81 | 0.39 | 1.10 | 1.14 | 0.48 | 1.02 | 1.07 | 0.82 |
| 5.15 | 1.11 | 0.80 | 0.89 | 0.44 | 0.94 | 1.18 | 0.51 | 0.90 | 0.99 | 0.77 |
| 5.25 | 1.21 | 0.73 | 1.00 | 0.50 | 0.82 | 1.15 | 0.59 | 0.78 | 0.87 | 0.63 |
| 5.35 | 1.12 | 0.72 | 1.17 | 0.64 | 0.70 | 1.12 | 0.72 | 0.70 | 0.82 | 0.50 |
| 5.45 | 0.86 | 0.73 | 1.24 | 0.79 | 0.64 | 1.15 | 0.90 | 0.68 | 0.76 | 0.41 |
| 5.55 | 0.70 | 0.81 | 1.35 | 0.81 | 0.59 | 1.13 | 1.04 | 0.63 | 0.77 | 0.40 |
| 5.65 | 0.71 | 0.93 | 1.48 | 0.89 | 0.58 | 1.16 | 1.10 | 0.69 | 0.78 | 0.47 |
| 5.75 | 0.84 | 1.08 | 1.53 | 0.86 | 0.63 | 1.17 | 1.06 | 0.69 | 0.84 | 0.59 |
| 5.85 | 1.08 | 1.22 | 1.66 | 0.90 | 0.73 | 1.18 | 0.95 | 0.83 | 0.85 | 0.94 |
| 5.95 | 1.28 | 1.31 | 1.70 | 0.86 | 0.88 | 1.24 | 0.91 | 0.80 | 0.90 | 1.31 |

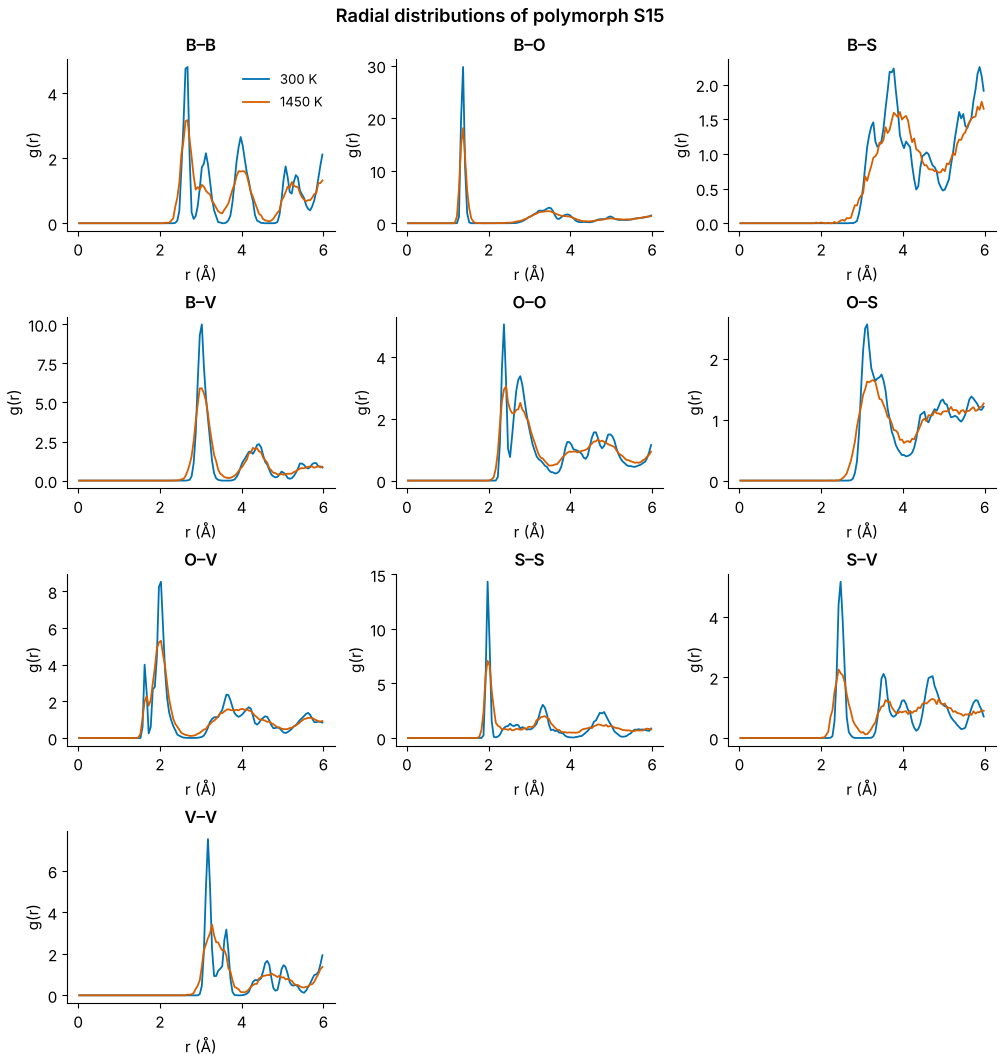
The radial distribution of each pair of elements in polymorph S15, at 300 and 1450 K.

The number of neighbours is the integral of 4πr²ρ g(r) out to the minimum after the first peak, on the finer steps. A peak under 0.8 doesn't count, and a pair is left out unless g(r), smoothed, then falls to under 1 and under 0.6 of the peak within the range gathered.

| T (K) | Pair | Peak (Å) | Height | Minimum (Å) | Of the second round the first | Of the first round the second |
| --- | --- | --- | --- | --- | --- | --- |
| 300 | B–B | 2.68 | 4.8 | 2.90 | 1.03 | 1.03 |
| 600 | B–B | 2.62 | 4.1 | 2.90 | 1.09 | 1.09 |
| 875 | B–B | 2.68 | 3.7 | 2.90 | 1.13 | 1.13 |
| 1150 | B–B | 2.62 | 3.4 | 3.55 | 2.00 | 2.00 |
| 1450 | B–B | 2.68 | 3.2 | 3.50 | 1.98 | 1.98 |
| 300 | B–O | 1.38 | 29.7 | 1.75 | 3.00 | 1.00 |
| 600 | B–O | 1.38 | 24.8 | 1.90 | 3.00 | 1.00 |
| 875 | B–O | 1.38 | 21.7 | 1.85 | 3.00 | 1.00 |
| 1150 | B–O | 1.38 | 19.4 | 1.90 | 3.00 | 1.00 |
| 1450 | B–O | 1.38 | 18.1 | 2.00 | 3.01 | 1.00 |
| 600 | B–S | 3.78 | 1.9 | 5.00 | 5.88 | 5.88 |
| 875 | B–S | 3.68 | 1.7 | 5.00 | 5.84 | 5.84 |
| 1150 | B–S | 3.78 | 1.6 | 5.00 | 5.83 | 5.83 |
| 1450 | B–S | 3.93 | 1.6 | 4.90 | 5.47 | 5.47 |
| 300 | B–V | 3.03 | 10.0 | 3.65 | 4.00 | 4.00 |
| 600 | B–V | 3.03 | 8.2 | 3.65 | 4.00 | 4.00 |
| 875 | B–V | 3.03 | 7.5 | 3.65 | 4.00 | 4.00 |
| 1150 | B–V | 3.03 | 6.6 | 3.70 | 4.01 | 4.01 |
| 1450 | B–V | 2.98 | 5.9 | 3.70 | 4.01 | 4.01 |
| 1450 | O–O | 2.43 | 3.0 | 3.55 | 8.55 | 8.55 |
| 300 | O–S | 3.12 | 2.6 | 4.10 | 3.06 | 9.18 |
| 600 | O–S | 3.18 | 2.2 | 4.10 | 3.00 | 9.01 |
| 875 | O–S | 3.18 | 2.0 | 4.10 | 2.98 | 8.94 |
| 1150 | O–S | 3.18 | 1.8 | 4.15 | 3.01 | 9.02 |
| 1450 | O–S | 3.28 | 1.6 | 4.10 | 2.86 | 8.58 |
| 300 | O–V | 2.02 | 8.5 | 2.80 | 1.67 | 5.00 |
| 600 | O–V | 2.02 | 7.2 | 2.80 | 1.67 | 5.00 |
| 875 | O–V | 1.98 | 6.3 | 2.80 | 1.67 | 5.00 |
| 1150 | O–V | 1.98 | 5.8 | 2.80 | 1.67 | 5.01 |
| 1450 | O–V | 2.02 | 5.3 | 2.80 | 1.67 | 5.00 |
| 300 | S–S | 1.98 | 14.3 | 2.25 | 1.01 | 1.01 |
| 600 | S–S | 1.98 | 10.8 | 2.25 | 1.02 | 1.02 |
| 875 | S–S | 1.98 | 9.0 | 2.30 | 1.07 | 1.07 |
| 1150 | S–S | 1.98 | 7.7 | 2.35 | 1.12 | 1.12 |
| 1450 | S–S | 1.98 | 7.1 | 2.60 | 1.34 | 1.34 |
| 300 | S–V | 2.48 | 5.2 | 2.95 | 1.00 | 1.00 |
| 600 | S–V | 2.48 | 3.6 | 3.05 | 1.00 | 1.00 |
| 875 | S–V | 2.43 | 3.0 | 3.10 | 1.00 | 1.00 |
| 1150 | S–V | 2.53 | 2.7 | 3.10 | 1.00 | 1.00 |
| 1450 | S–V | 2.43 | 2.3 | 3.10 | 1.00 | 1.00 |
| 875 | V–V | 3.18 | 4.2 | 4.00 | 3.50 | 3.50 |
| 1150 | V–V | 3.23 | 3.6 | 4.05 | 3.51 | 3.51 |
| 1450 | V–V | 3.28 | 3.4 | 4.05 | 3.52 | 3.52 |

### Vibrational spectra

Each element's spectrum is the power of the Fourier transform of its velocities, in overlapping windows of 4 ps, with the frequencies corrected for the time step. For comparison the 1296 harmonic modes of the same box were found at 0 K by finite displacements, up to 42.5 THz, and none is imaginary beyond 0.3i THz. The difference between the two is from expansion and anharmonic motion.

The spectrum of B in 1/THz, smoothed by a Gaussian of σ = 0.45 THz, up to 48.4 THz and without the empty rows:

| THz | Harmonic | 300 K | 600 K | 875 K | 1150 K | 1450 K |
| --- | --- | --- | --- | --- | --- | --- |
| 0.38 | 0.001 | 0.001 | 0.001 | 0.001 | 0.001 | 0.001 |
| 1.12 | 0.002 | 0.004 | 0.004 | 0.003 | 0.003 | 0.003 |
| 1.88 | 0.006 | 0.007 | 0.007 | 0.007 | 0.007 | 0.008 |
| 2.62 | 0.011 | 0.009 | 0.009 | 0.009 | 0.009 | 0.009 |
| 3.38 | 0.015 | 0.010 | 0.011 | 0.010 | 0.012 | 0.012 |
| 4.12 | 0.014 | 0.012 | 0.014 | 0.013 | 0.015 | 0.015 |
| 4.88 | 0.014 | 0.015 | 0.016 | 0.016 | 0.017 | 0.018 |
| 5.62 | 0.015 | 0.016 | 0.018 | 0.017 | 0.019 | 0.019 |
| 6.38 | 0.016 | 0.017 | 0.019 | 0.019 | 0.021 | 0.019 |
| 7.12 | 0.019 | 0.018 | 0.018 | 0.017 | 0.018 | 0.017 |
| 7.88 | 0.013 | 0.014 | 0.015 | 0.015 | 0.016 | 0.016 |
| 8.62 | 0.012 | 0.013 | 0.013 | 0.014 | 0.014 | 0.014 |
| 9.38 | 0.010 | 0.010 | 0.011 | 0.012 | 0.013 | 0.013 |
| 10.12 | 0.008 | 0.010 | 0.011 | 0.012 | 0.013 | 0.012 |
| 10.88 | 0.011 | 0.012 | 0.013 | 0.013 | 0.013 | 0.013 |
| 11.62 | 0.016 | 0.015 | 0.014 | 0.013 | 0.013 | 0.013 |
| 12.38 | 0.013 | 0.013 | 0.013 | 0.013 | 0.013 | 0.013 |
| 13.12 | 0.010 | 0.013 | 0.015 | 0.014 | 0.012 | 0.011 |
| 13.88 | 0.015 | 0.016 | 0.014 | 0.012 | 0.010 | 0.011 |
| 14.62 | 0.019 | 0.014 | 0.012 | 0.012 | 0.011 | 0.012 |
| 15.38 | 0.014 | 0.011 | 0.012 | 0.012 | 0.013 | 0.014 |
| 16.12 | 0.005 | 0.010 | 0.013 | 0.015 | 0.017 | 0.017 |
| 16.88 | 0.017 | 0.020 | 0.022 | 0.021 | 0.021 | 0.021 |
| 17.62 | 0.040 | 0.032 | 0.027 | 0.025 | 0.025 | 0.027 |
| 18.38 | 0.017 | 0.020 | 0.022 | 0.025 | 0.031 | 0.035 |
| 19.12 | 0.011 | 0.025 | 0.034 | 0.040 | 0.049 | 0.055 |
| 19.88 | 0.041 | 0.060 | 0.068 | 0.074 | 0.074 | 0.071 |
| 20.62 | 0.101 | 0.096 | 0.090 | 0.089 | 0.078 | 0.075 |
| 21.38 | 0.106 | 0.091 | 0.085 | 0.080 | 0.064 | 0.058 |
| 22.12 | 0.068 | 0.050 | 0.040 | 0.034 | 0.031 | 0.028 |
| 22.88 | 0.009 | 0.012 | 0.013 | 0.014 | 0.016 | 0.017 |
| 23.62 | 0.000 | 0.005 | 0.008 | 0.010 | 0.013 | 0.014 |
| 24.38 | 0.000 | 0.006 | 0.009 | 0.011 | 0.013 | 0.013 |
| 25.12 | 0.008 | 0.013 | 0.012 | 0.012 | 0.012 | 0.013 |
| 25.88 | 0.021 | 0.014 | 0.010 | 0.010 | 0.010 | 0.012 |
| 26.62 | 0.008 | 0.007 | 0.007 | 0.008 | 0.010 | 0.012 |
| 27.38 | 0.002 | 0.004 | 0.007 | 0.010 | 0.014 | 0.015 |
| 28.12 | 0.002 | 0.008 | 0.014 | 0.017 | 0.017 | 0.016 |
| 28.88 | 0.018 | 0.020 | 0.019 | 0.017 | 0.014 | 0.013 |
| 29.62 | 0.026 | 0.016 | 0.012 | 0.010 | 0.009 | 0.010 |
| 30.38 | 0.008 | 0.006 | 0.005 | 0.006 | 0.008 | 0.010 |
| 31.12 | 0.001 | 0.002 | 0.003 | 0.005 | 0.008 | 0.012 |
| 31.88 | 0.000 | 0.002 | 0.003 | 0.006 | 0.010 | 0.015 |
| 32.62 | 0.000 | 0.002 | 0.005 | 0.008 | 0.015 | 0.021 |
| 33.38 | 0.000 | 0.003 | 0.007 | 0.014 | 0.024 | 0.031 |
| 34.12 | 0.000 | 0.005 | 0.016 | 0.029 | 0.040 | 0.043 |
| 34.88 | 0.001 | 0.021 | 0.043 | 0.053 | 0.051 | 0.050 |
| 35.62 | 0.030 | 0.064 | 0.063 | 0.062 | 0.052 | 0.050 |
| 36.38 | 0.100 | 0.073 | 0.059 | 0.057 | 0.046 | 0.043 |
| 37.12 | 0.074 | 0.063 | 0.048 | 0.043 | 0.039 | 0.038 |
| 37.88 | 0.047 | 0.041 | 0.037 | 0.034 | 0.037 | 0.040 |
| 38.62 | 0.031 | 0.032 | 0.030 | 0.036 | 0.043 | 0.044 |
| 39.38 | 0.020 | 0.027 | 0.043 | 0.050 | 0.051 | 0.044 |
| 40.12 | 0.016 | 0.059 | 0.067 | 0.058 | 0.045 | 0.032 |
| 40.88 | 0.094 | 0.085 | 0.064 | 0.042 | 0.027 | 0.018 |
| 41.62 | 0.101 | 0.055 | 0.032 | 0.019 | 0.014 | 0.011 |
| 42.38 | 0.046 | 0.019 | 0.011 | 0.009 | 0.008 | 0.008 |
| 43.12 | 0.006 | 0.005 | 0.005 | 0.005 | 0.005 | 0.005 |
| 43.88 | 0.000 | 0.002 | 0.003 | 0.003 | 0.004 | 0.004 |
| 44.62 | 0.000 | 0.001 | 0.002 | 0.002 | 0.003 | 0.003 |
| 45.38 | 0.000 | 0.001 | 0.002 | 0.002 | 0.002 | 0.002 |
| 46.12 | 0.000 | 0.001 | 0.001 | 0.001 | 0.002 | 0.002 |
| 46.88 | 0.000 | 0.001 | 0.001 | 0.001 | 0.001 | 0.002 |
| 47.62 | 0.000 | 0.000 | 0.001 | 0.001 | 0.001 | 0.001 |
| 48.38 | 0.000 | 0.000 | 0.001 | 0.001 | 0.001 | 0.001 |

The spectrum of O in 1/THz, smoothed by a Gaussian of σ = 0.45 THz, up to 48.4 THz and without the empty rows:

| THz | Harmonic | 300 K | 600 K | 875 K | 1150 K | 1450 K |
| --- | --- | --- | --- | --- | --- | --- |
| 0.38 | 0.001 | 0.002 | 0.002 | 0.001 | 0.001 | 0.001 |
| 1.12 | 0.004 | 0.011 | 0.010 | 0.008 | 0.008 | 0.008 |
| 1.88 | 0.014 | 0.019 | 0.019 | 0.018 | 0.018 | 0.019 |
| 2.62 | 0.031 | 0.025 | 0.024 | 0.024 | 0.025 | 0.026 |
| 3.38 | 0.040 | 0.029 | 0.030 | 0.029 | 0.031 | 0.033 |
| 4.12 | 0.042 | 0.039 | 0.042 | 0.041 | 0.043 | 0.044 |
| 4.88 | 0.052 | 0.052 | 0.053 | 0.053 | 0.051 | 0.053 |
| 5.62 | 0.047 | 0.051 | 0.054 | 0.055 | 0.057 | 0.058 |
| 6.38 | 0.049 | 0.053 | 0.056 | 0.058 | 0.062 | 0.059 |
| 7.12 | 0.058 | 0.056 | 0.055 | 0.057 | 0.059 | 0.059 |
| 7.88 | 0.049 | 0.052 | 0.054 | 0.056 | 0.057 | 0.059 |
| 8.62 | 0.051 | 0.051 | 0.053 | 0.055 | 0.057 | 0.058 |
| 9.38 | 0.046 | 0.048 | 0.050 | 0.052 | 0.054 | 0.055 |
| 10.12 | 0.042 | 0.044 | 0.047 | 0.048 | 0.051 | 0.052 |
| 10.88 | 0.040 | 0.045 | 0.048 | 0.049 | 0.050 | 0.048 |
| 11.62 | 0.053 | 0.052 | 0.049 | 0.048 | 0.046 | 0.045 |
| 12.38 | 0.047 | 0.044 | 0.045 | 0.044 | 0.042 | 0.040 |
| 13.12 | 0.041 | 0.042 | 0.044 | 0.041 | 0.036 | 0.034 |
| 13.88 | 0.041 | 0.041 | 0.037 | 0.035 | 0.031 | 0.032 |
| 14.62 | 0.039 | 0.035 | 0.033 | 0.033 | 0.031 | 0.032 |
| 15.38 | 0.040 | 0.031 | 0.030 | 0.030 | 0.029 | 0.031 |
| 16.12 | 0.014 | 0.020 | 0.025 | 0.028 | 0.031 | 0.030 |
| 16.88 | 0.024 | 0.032 | 0.035 | 0.034 | 0.034 | 0.034 |
| 17.62 | 0.059 | 0.050 | 0.043 | 0.040 | 0.038 | 0.038 |
| 18.38 | 0.025 | 0.028 | 0.029 | 0.032 | 0.034 | 0.034 |
| 19.12 | 0.015 | 0.024 | 0.028 | 0.029 | 0.030 | 0.029 |
| 19.88 | 0.035 | 0.031 | 0.027 | 0.026 | 0.024 | 0.023 |
| 20.62 | 0.024 | 0.023 | 0.020 | 0.020 | 0.019 | 0.020 |
| 21.38 | 0.017 | 0.017 | 0.016 | 0.017 | 0.016 | 0.017 |
| 22.12 | 0.012 | 0.010 | 0.010 | 0.011 | 0.012 | 0.012 |
| 22.88 | 0.002 | 0.004 | 0.006 | 0.008 | 0.011 | 0.012 |
| 23.62 | 0.000 | 0.003 | 0.007 | 0.010 | 0.013 | 0.014 |
| 24.38 | 0.000 | 0.007 | 0.013 | 0.016 | 0.017 | 0.017 |
| 25.12 | 0.013 | 0.023 | 0.024 | 0.022 | 0.019 | 0.018 |
| 25.88 | 0.036 | 0.032 | 0.026 | 0.021 | 0.016 | 0.016 |
| 26.62 | 0.035 | 0.031 | 0.020 | 0.016 | 0.013 | 0.014 |
| 27.38 | 0.031 | 0.016 | 0.012 | 0.012 | 0.013 | 0.014 |
| 28.12 | 0.004 | 0.009 | 0.014 | 0.016 | 0.015 | 0.014 |
| 28.88 | 0.016 | 0.019 | 0.018 | 0.016 | 0.012 | 0.011 |
| 29.62 | 0.026 | 0.016 | 0.012 | 0.009 | 0.008 | 0.007 |
| 30.38 | 0.010 | 0.006 | 0.005 | 0.005 | 0.005 | 0.005 |
| 31.12 | 0.002 | 0.002 | 0.002 | 0.003 | 0.004 | 0.005 |
| 31.88 | 0.000 | 0.001 | 0.002 | 0.002 | 0.003 | 0.004 |
| 32.62 | 0.000 | 0.001 | 0.001 | 0.002 | 0.004 | 0.005 |
| 33.38 | 0.000 | 0.001 | 0.002 | 0.003 | 0.005 | 0.006 |
| 34.12 | 0.000 | 0.001 | 0.003 | 0.006 | 0.007 | 0.008 |
| 34.88 | 0.000 | 0.004 | 0.007 | 0.009 | 0.008 | 0.009 |
| 35.62 | 0.005 | 0.011 | 0.010 | 0.010 | 0.008 | 0.008 |
| 36.38 | 0.017 | 0.011 | 0.008 | 0.008 | 0.007 | 0.008 |
| 37.12 | 0.011 | 0.009 | 0.007 | 0.007 | 0.007 | 0.008 |
| 37.88 | 0.006 | 0.006 | 0.006 | 0.007 | 0.009 | 0.009 |
| 38.62 | 0.004 | 0.005 | 0.006 | 0.009 | 0.010 | 0.010 |
| 39.38 | 0.003 | 0.006 | 0.011 | 0.012 | 0.011 | 0.009 |
| 40.12 | 0.004 | 0.014 | 0.014 | 0.012 | 0.009 | 0.006 |
| 40.88 | 0.024 | 0.018 | 0.012 | 0.009 | 0.005 | 0.004 |
| 41.62 | 0.020 | 0.012 | 0.007 | 0.005 | 0.003 | 0.003 |
| 42.38 | 0.010 | 0.005 | 0.003 | 0.002 | 0.002 | 0.002 |
| 43.12 | 0.002 | 0.002 | 0.001 | 0.001 | 0.001 | 0.001 |
| 43.88 | 0.000 | 0.001 | 0.001 | 0.001 | 0.001 | 0.001 |
| 44.62 | 0.000 | 0.000 | 0.001 | 0.001 | 0.001 | 0.001 |
| 45.38 | 0.000 | 0.000 | 0.000 | 0.000 | 0.001 | 0.001 |
| 46.12 | 0.000 | 0.000 | 0.000 | 0.000 | 0.000 | 0.001 |

The spectrum of S in 1/THz, smoothed by a Gaussian of σ = 0.45 THz, up to 48.4 THz and without the empty rows:

| THz | Harmonic | 300 K | 600 K | 875 K | 1150 K | 1450 K |
| --- | --- | --- | --- | --- | --- | --- |
| 0.38 | 0.002 | 0.007 | 0.003 | 0.002 | 0.002 | 0.003 |
| 1.12 | 0.014 | 0.034 | 0.025 | 0.020 | 0.021 | 0.025 |
| 1.88 | 0.073 | 0.066 | 0.074 | 0.080 | 0.085 | 0.097 |
| 2.62 | 0.117 | 0.114 | 0.121 | 0.139 | 0.139 | 0.147 |
| 3.38 | 0.117 | 0.115 | 0.115 | 0.117 | 0.116 | 0.117 |
| 4.12 | 0.089 | 0.078 | 0.081 | 0.076 | 0.077 | 0.081 |
| 4.88 | 0.059 | 0.057 | 0.063 | 0.062 | 0.064 | 0.073 |
| 5.62 | 0.050 | 0.053 | 0.061 | 0.060 | 0.070 | 0.077 |
| 6.38 | 0.051 | 0.062 | 0.074 | 0.076 | 0.094 | 0.094 |
| 7.12 | 0.100 | 0.109 | 0.119 | 0.118 | 0.130 | 0.119 |
| 7.88 | 0.162 | 0.156 | 0.150 | 0.149 | 0.141 | 0.116 |
| 8.62 | 0.127 | 0.124 | 0.110 | 0.107 | 0.088 | 0.070 |
| 9.38 | 0.075 | 0.071 | 0.061 | 0.052 | 0.043 | 0.037 |
| 10.12 | 0.044 | 0.038 | 0.030 | 0.024 | 0.020 | 0.020 |
| 10.88 | 0.019 | 0.015 | 0.013 | 0.012 | 0.011 | 0.013 |
| 11.62 | 0.005 | 0.006 | 0.006 | 0.006 | 0.007 | 0.010 |
| 12.38 | 0.001 | 0.003 | 0.004 | 0.004 | 0.006 | 0.008 |
| 13.12 | 0.001 | 0.002 | 0.003 | 0.004 | 0.006 | 0.008 |
| 13.88 | 0.001 | 0.002 | 0.003 | 0.005 | 0.007 | 0.012 |
| 14.62 | 0.001 | 0.003 | 0.005 | 0.008 | 0.014 | 0.023 |
| 15.38 | 0.001 | 0.008 | 0.017 | 0.028 | 0.039 | 0.049 |
| 16.12 | 0.011 | 0.049 | 0.065 | 0.075 | 0.073 | 0.067 |
| 16.88 | 0.077 | 0.096 | 0.084 | 0.070 | 0.052 | 0.040 |
| 17.62 | 0.096 | 0.052 | 0.035 | 0.024 | 0.016 | 0.012 |
| 18.38 | 0.036 | 0.010 | 0.007 | 0.005 | 0.004 | 0.004 |
| 19.12 | 0.001 | 0.002 | 0.002 | 0.002 | 0.002 | 0.002 |
| 19.88 | 0.000 | 0.001 | 0.001 | 0.001 | 0.001 | 0.001 |
| 20.62 | 0.001 | 0.001 | 0.001 | 0.001 | 0.001 | 0.001 |
| 21.38 | 0.000 | 0.000 | 0.000 | 0.001 | 0.001 | 0.001 |
| 22.12 | 0.000 | 0.000 | 0.000 | 0.000 | 0.000 | 0.001 |
| 30.38 | 0.000 | 0.000 | 0.000 | 0.000 | 0.000 | 0.001 |
| 31.12 | 0.000 | 0.000 | 0.000 | 0.000 | 0.001 | 0.001 |
| 31.88 | 0.000 | 0.000 | 0.000 | 0.000 | 0.001 | 0.001 |
| 32.62 | 0.000 | 0.000 | 0.000 | 0.001 | 0.001 | 0.000 |

The spectrum of V in 1/THz, smoothed by a Gaussian of σ = 0.45 THz, up to 48.4 THz and without the empty rows:

| THz | Harmonic | 300 K | 600 K | 875 K | 1150 K | 1450 K |
| --- | --- | --- | --- | --- | --- | --- |
| 0.38 | 0.004 | 0.002 | 0.002 | 0.002 | 0.002 | 0.003 |
| 1.12 | 0.011 | 0.011 | 0.014 | 0.014 | 0.016 | 0.018 |
| 1.88 | 0.027 | 0.026 | 0.031 | 0.034 | 0.037 | 0.043 |
| 2.62 | 0.038 | 0.041 | 0.042 | 0.048 | 0.053 | 0.061 |
| 3.38 | 0.048 | 0.049 | 0.052 | 0.057 | 0.065 | 0.078 |
| 4.12 | 0.063 | 0.068 | 0.073 | 0.078 | 0.088 | 0.097 |
| 4.88 | 0.089 | 0.098 | 0.100 | 0.104 | 0.104 | 0.107 |
| 5.62 | 0.098 | 0.101 | 0.101 | 0.101 | 0.103 | 0.104 |
| 6.38 | 0.086 | 0.092 | 0.093 | 0.093 | 0.097 | 0.096 |
| 7.12 | 0.074 | 0.079 | 0.082 | 0.083 | 0.089 | 0.090 |
| 7.88 | 0.063 | 0.071 | 0.077 | 0.083 | 0.093 | 0.091 |
| 8.62 | 0.069 | 0.086 | 0.095 | 0.106 | 0.106 | 0.095 |
| 9.38 | 0.120 | 0.123 | 0.120 | 0.116 | 0.100 | 0.088 |
| 10.12 | 0.135 | 0.116 | 0.104 | 0.088 | 0.076 | 0.067 |
| 10.88 | 0.103 | 0.079 | 0.070 | 0.061 | 0.055 | 0.049 |
| 11.62 | 0.050 | 0.046 | 0.043 | 0.042 | 0.042 | 0.040 |
| 12.38 | 0.028 | 0.032 | 0.034 | 0.035 | 0.035 | 0.033 |
| 13.12 | 0.030 | 0.033 | 0.034 | 0.031 | 0.027 | 0.025 |
| 13.88 | 0.033 | 0.032 | 0.026 | 0.022 | 0.018 | 0.017 |
| 14.62 | 0.028 | 0.020 | 0.015 | 0.014 | 0.012 | 0.013 |
| 15.38 | 0.013 | 0.011 | 0.010 | 0.010 | 0.010 | 0.011 |
| 16.12 | 0.004 | 0.006 | 0.008 | 0.009 | 0.010 | 0.010 |
| 16.88 | 0.009 | 0.011 | 0.011 | 0.010 | 0.010 | 0.009 |
| 17.62 | 0.021 | 0.015 | 0.011 | 0.010 | 0.009 | 0.009 |
| 18.38 | 0.008 | 0.008 | 0.007 | 0.007 | 0.008 | 0.008 |
| 19.12 | 0.003 | 0.006 | 0.006 | 0.007 | 0.007 | 0.007 |
| 19.88 | 0.008 | 0.006 | 0.006 | 0.006 | 0.005 | 0.005 |
| 20.62 | 0.004 | 0.004 | 0.004 | 0.004 | 0.004 | 0.004 |
| 21.38 | 0.002 | 0.002 | 0.003 | 0.003 | 0.004 | 0.004 |
| 22.12 | 0.001 | 0.001 | 0.002 | 0.003 | 0.003 | 0.004 |
| 22.88 | 0.000 | 0.001 | 0.002 | 0.003 | 0.004 | 0.004 |
| 23.62 | 0.000 | 0.001 | 0.003 | 0.003 | 0.004 | 0.004 |
| 24.38 | 0.000 | 0.001 | 0.004 | 0.005 | 0.005 | 0.005 |
| 25.12 | 0.002 | 0.004 | 0.007 | 0.007 | 0.006 | 0.006 |
| 25.88 | 0.006 | 0.011 | 0.012 | 0.009 | 0.006 | 0.005 |
| 26.62 | 0.020 | 0.021 | 0.012 | 0.008 | 0.005 | 0.005 |
| 27.38 | 0.024 | 0.011 | 0.006 | 0.004 | 0.004 | 0.004 |
| 28.12 | 0.002 | 0.002 | 0.002 | 0.002 | 0.003 | 0.003 |
| 28.88 | 0.001 | 0.001 | 0.002 | 0.002 | 0.002 | 0.002 |
| 29.62 | 0.001 | 0.001 | 0.001 | 0.001 | 0.001 | 0.001 |
| 30.38 | 0.001 | 0.001 | 0.001 | 0.001 | 0.001 | 0.001 |
| 31.12 | 0.000 | 0.000 | 0.000 | 0.001 | 0.001 | 0.001 |
| 31.88 | 0.000 | 0.000 | 0.000 | 0.000 | 0.001 | 0.001 |
| 32.62 | 0.000 | 0.000 | 0.000 | 0.000 | 0.001 | 0.001 |
| 33.38 | 0.000 | 0.000 | 0.000 | 0.000 | 0.000 | 0.001 |
| 34.12 | 0.000 | 0.000 | 0.000 | 0.000 | 0.000 | 0.001 |
| 34.88 | 0.000 | 0.000 | 0.000 | 0.000 | 0.000 | 0.001 |

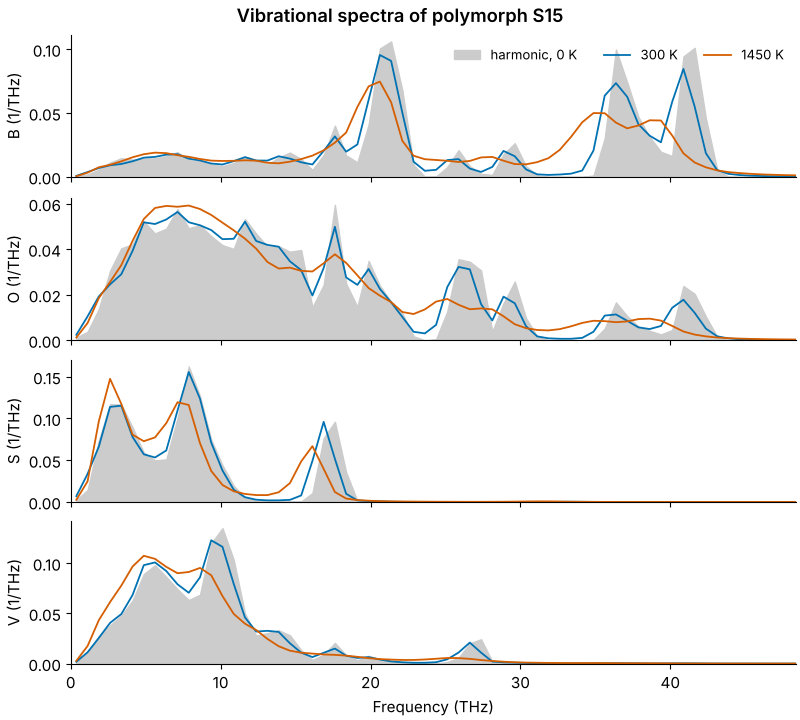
Each element's vibrational spectrum in polymorph S15, from its velocities at 300 and 1450 K, over the harmonic spectrum of the same box at 0 K (grey). Each curve has an area of 1.

Each element's mean frequency is the first moment of its spectrum before smoothing, from 0.2 THz to a quarter above the highest harmonic mode. Broad tails count in it, so it can rise while the peaks fall. The table has it in THz, with the error from the scatter between parts of the run, and its change from the harmonic one.

| Element | Harmonic | 300 K | 600 K | 875 K | 1150 K | 1450 K |
| --- | --- | --- | --- | --- | --- | --- |
| B | 26.69 | 26.36 ± 0.18 (−1.2%) | 25.85 ± 0.13 (−3.1%) | 25.69 ± 0.13 (−3.7%) | 25.31 ± 0.14 (−5.2%) | 25.12 ± 0.13 (−5.9%) |
| O | 15.36 | 15.21 ± 0.12 (−0.9%) | 14.89 ± 0.11 (−3.1%) | 14.81 ± 0.06 (−3.6%) | 14.60 ± 0.08 (−5.0%) | 14.50 ± 0.08 (−5.6%) |
| S | 7.90 | 7.77 ± 0.14 (−1.7%) | 7.66 ± 0.09 (−3.1%) | 7.56 ± 0.07 (−4.4%) | 7.39 ± 0.07 (−6.4%) | 7.25 ± 0.08 (−8.2%) |
| V | 9.35 | 9.18 ± 0.09 (−1.8%) | 8.95 ± 0.07 (−4.3%) | 8.75 ± 0.04 (−6.5%) | 8.51 ± 0.04 (−9.0%) | 8.28 ± 0.03 (−11.5%) |

In the heating the potential warned, for 8% of the configurations, that its answers are less reliable.

In the runs at fixed temperatures the potential warned, for 3% of the configurations, that its answers are less reliable.

## The melt of VBSO3

Classical molecular dynamics of the melt in a learned interatomic potential, with diffusion from mean squared displacements and viscosity from the Green–Kubo relation. A melt has no memory of a polymorph, so this holds for the composition. The box holds 432 atoms for 82 ps, so the melt cannot part into two liquids or lose a gas as a real one might, and diffusion in so small a box is somewhat too slow. The nuclei are classical, and the potential has no explicit electrons.

A box of 432 atoms was melted at 2160 K and drawn out into a cube. Copies were run at 1.05, 1.2 and 1.35 times 1570 K, a working value that was set from the runs on polymorph S15 and is not a melting point. Each settled for 12 ps and was measured for 20 ps at zero pressure, and then ran for 50 ps at its mean volume with a weak thermostat. The time step was 2 fs.

A run is left out if it swelled to over 2.5 times the volume of the crystal at rest, as when something boils off, or if its volume drifted steadily by over 6% from the first three tenths of the measured stretch to the last three. So is any run hotter than one that swelled.

| T (K) | Volume over the crystal's | Drift (%) | Kept |
| --- | --- | --- | --- |
| 1650 | 1.46 ± 0.03 | 0.9 | yes |
| 1880 | 1.53 ± 0.02 | -2.3 | yes |
| 2120 | 1.61 ± 0.05 | -3.6 | yes |

At 2120 K the volume still changed by over 3%, so the values there are rough.

### Density and heat capacity

The enthalpy is measured from the crystal at rest, whose volume is 12.36 Å³ per atom. Errors are from five blocks, and are doubled, since a melt's blocks are correlated. The density is 1.66054 × 23.635/V, where 23.635 is the mean atomic mass.

| T set (K) | T found (K) | Enthalpy (meV/atom) | V (Å³/atom) | Density (g/cm³) |
| --- | --- | --- | --- | --- |
| 1650 | 1651 | 572.8 ± 15.1 | 17.98 ± 0.37 | 2.183 ± 0.045 |
| 1880 | 1914 | 661.9 ± 8.4 | 18.87 ± 0.22 | 2.080 ± 0.024 |
| 2120 | 2118 | 747.6 ± 6.3 | 19.85 ± 0.67 | 1.977 ± 0.066 |

A melt that is still settling, or boiling, shows a drift. These are successive tenths of each measured stretch, as the enthalpy and V.

| Tenth | 1650 K | 1880 K | 2120 K |
| --- | --- | --- | --- |
| 1 | 567.3, 17.41 | 672.2, 19.37 | 733.4, 19.20 |
| 2 | 576.9, 17.61 | 666.0, 18.96 | 753.9, 19.81 |
| 3 | 591.3, 17.72 | 665.9, 18.89 | 755.8, 20.99 |
| 4 | 591.3, 18.35 | 669.6, 18.77 | 762.3, 21.28 |
| 5 | 563.6, 18.58 | 665.2, 19.32 | 753.3, 20.07 |
| 6 | 575.1, 18.64 | 656.1, 18.80 | 740.9, 19.53 |
| 7 | 583.6, 18.27 | 678.8, 18.63 | 745.0, 19.80 |
| 8 | 584.3, 17.74 | 652.4, 18.68 | 750.3, 19.39 |
| 9 | 554.5, 17.78 | 645.9, 18.30 | 738.6, 19.44 |
| 10 | 539.9, 17.71 | 646.4, 18.94 | 742.1, 19.02 |

A straight line's slope is Σ (T − T̄) y / Σ (T − T̄)², with the temperatures found, and its error is from the points' errors or their scatter, whichever is larger. With y = ln V the expansion is 23.08/109625 = 211 ± 82 × 10⁻⁶/K, and with y the enthalpy the heat capacity is 40845/109625 = 0.3726 meV/K per atom, or 4.32 ± 0.42 k.

### Structure

g(r) is the density of one element's atoms at a distance r from another's, over their mean density. It was gathered in steps of 0.05 Å, and is printed in steps of 0.1 Å from the first that isn't empty.

At 1650 K:

| r (Å) | B–B | B–O | B–S | B–V | O–O | O–S | O–V | S–S | S–V | V–V |
| --- | --- | --- | --- | --- | --- | --- | --- | --- | --- | --- |
| 1.15 | 0 | 0.08 | 0 | 0 | 0 | 0 | 0 | 0 | 0 | 0 |
| 1.25 | 0 | 5.69 | 0 | 0 | 0 | 0 | 0 | 0 | 0 | 0 |
| 1.35 | 0 | 22.49 | 0 | 0 | 0 | 0 | 0 | 0 | 0 | 0 |
| 1.45 | 0 | 13.48 | 0 | 0 | 0 | 0 | 0.14 | 0 | 0 | 0 |
| 1.55 | 0 | 2.63 | 0 | 0 | 0 | 0.04 | 2.02 | 0 | 0 | 0 |
| 1.65 | 0 | 0.34 | 0.01 | 0 | 0 | 0.05 | 4.16 | 0 | 0 | 0 |
| 1.75 | 0 | 0.08 | 0.06 | 0 | 0 | 0.02 | 5.50 | 0.07 | 0 | 0 |
| 1.85 | 0.01 | 0.03 | 0.10 | 0 | 0 | 0 | 5.37 | 1.40 | 0.03 | 0 |
| 1.95 | 0.03 | 0.02 | 0.07 | 0 | 0 | 0 | 4.23 | 4.10 | 0.51 | 0 |
| 2.05 | 0.14 | 0.02 | 0.04 | 0 | 0.06 | 0 | 2.59 | 5.26 | 1.64 | 0 |
| 2.15 | 0.77 | 0.03 | 0.01 | 0.02 | 0.50 | 0 | 1.45 | 3.51 | 3.00 | 0 |
| 2.25 | 3.00 | 0.06 | 0.01 | 0.08 | 1.98 | 0.02 | 0.78 | 1.44 | 4.03 | 0.01 |
| 2.35 | 5.88 | 0.09 | 0.01 | 0.23 | 3.64 | 0.03 | 0.45 | 0.55 | 4.07 | 0.03 |
| 2.45 | 7.49 | 0.16 | 0.03 | 0.50 | 3.33 | 0.09 | 0.31 | 0.26 | 3.00 | 0.10 |
| 2.55 | 5.88 | 0.32 | 0.04 | 0.62 | 2.13 | 0.17 | 0.21 | 0.24 | 1.96 | 0.29 |
| 2.65 | 3.55 | 0.56 | 0.05 | 0.90 | 1.55 | 0.32 | 0.17 | 0.29 | 1.20 | 0.60 |
| 2.75 | 1.49 | 0.85 | 0.07 | 1.31 | 1.50 | 0.55 | 0.21 | 0.46 | 0.72 | 1.02 |
| 2.85 | 0.47 | 0.93 | 0.12 | 1.76 | 1.52 | 0.85 | 0.21 | 0.69 | 0.55 | 1.42 |
| 2.95 | 0.27 | 1.04 | 0.19 | 2.16 | 1.49 | 1.05 | 0.27 | 0.98 | 0.39 | 1.65 |
| 3.05 | 0.29 | 1.09 | 0.20 | 2.13 | 1.33 | 1.22 | 0.35 | 1.31 | 0.38 | 2.01 |
| 3.15 | 0.35 | 1.17 | 0.30 | 1.68 | 1.15 | 1.27 | 0.45 | 1.81 | 0.42 | 2.03 |
| 3.25 | 0.46 | 1.29 | 0.35 | 1.02 | 1.02 | 1.24 | 0.52 | 2.04 | 0.44 | 2.25 |
| 3.35 | 0.59 | 1.41 | 0.42 | 0.61 | 0.89 | 1.14 | 0.63 | 2.13 | 0.52 | 2.40 |
| 3.45 | 0.64 | 1.73 | 0.53 | 0.39 | 0.81 | 1.01 | 0.77 | 2.01 | 0.60 | 2.38 |
| 3.55 | 0.77 | 2.04 | 0.57 | 0.35 | 0.78 | 0.97 | 0.85 | 1.94 | 0.65 | 2.10 |
| 3.65 | 0.87 | 2.09 | 0.67 | 0.36 | 0.79 | 0.86 | 0.97 | 1.74 | 0.72 | 1.68 |
| 3.75 | 1.00 | 1.73 | 0.73 | 0.39 | 0.78 | 0.77 | 1.09 | 1.70 | 0.82 | 1.21 |
| 3.85 | 1.17 | 1.37 | 0.79 | 0.41 | 0.81 | 0.73 | 1.24 | 1.41 | 0.86 | 0.94 |
| 3.95 | 1.27 | 1.17 | 0.83 | 0.51 | 0.89 | 0.72 | 1.31 | 1.30 | 0.93 | 0.76 |
| 4.05 | 1.45 | 1.09 | 0.87 | 0.58 | 0.95 | 0.72 | 1.38 | 1.31 | 1.00 | 0.72 |
| 4.15 | 1.47 | 1.04 | 0.89 | 0.65 | 1.01 | 0.73 | 1.38 | 1.23 | 0.99 | 0.66 |
| 4.25 | 1.54 | 1.00 | 0.91 | 0.71 | 1.02 | 0.74 | 1.33 | 1.23 | 1.02 | 0.63 |
| 4.35 | 1.62 | 0.97 | 0.86 | 0.84 | 1.08 | 0.74 | 1.26 | 1.19 | 1.06 | 0.69 |
| 4.45 | 1.56 | 0.92 | 0.88 | 0.86 | 1.15 | 0.73 | 1.15 | 1.18 | 1.14 | 0.65 |
| 4.55 | 1.65 | 0.92 | 0.83 | 0.97 | 1.19 | 0.76 | 1.10 | 1.20 | 1.12 | 0.72 |
| 4.65 | 1.70 | 0.91 | 0.80 | 0.99 | 1.20 | 0.78 | 1.06 | 1.18 | 1.19 | 0.74 |
| 4.75 | 1.70 | 0.92 | 0.79 | 1.10 | 1.20 | 0.80 | 1.02 | 1.16 | 1.16 | 0.84 |
| 4.85 | 1.61 | 0.98 | 0.78 | 1.10 | 1.16 | 0.83 | 0.98 | 1.14 | 1.15 | 0.84 |
| 4.95 | 1.38 | 1.00 | 0.78 | 1.14 | 1.13 | 0.84 | 0.94 | 1.16 | 1.12 | 0.92 |
| 5.05 | 1.21 | 1.05 | 0.79 | 1.18 | 1.10 | 0.86 | 0.90 | 1.19 | 1.09 | 0.99 |
| 5.15 | 1.07 | 1.07 | 0.76 | 1.17 | 1.12 | 0.90 | 0.91 | 1.11 | 1.05 | 1.01 |
| 5.25 | 1.05 | 1.10 | 0.79 | 1.13 | 1.11 | 0.91 | 0.89 | 1.14 | 1.02 | 1.11 |
| 5.35 | 0.96 | 1.10 | 0.80 | 1.16 | 1.08 | 0.94 | 0.90 | 1.10 | 0.99 | 1.08 |
| 5.45 | 0.96 | 1.12 | 0.82 | 1.10 | 1.06 | 0.95 | 0.91 | 1.16 | 0.97 | 1.14 |
| 5.55 | 0.97 | 1.16 | 0.83 | 1.03 | 1.05 | 0.95 | 0.93 | 1.13 | 0.99 | 1.22 |
| 5.65 | 1.01 | 1.18 | 0.84 | 1.04 | 1.03 | 0.97 | 0.94 | 1.17 | 0.94 | 1.20 |
| 5.75 | 1.01 | 1.18 | 0.87 | 0.98 | 1.04 | 0.97 | 0.97 | 1.13 | 0.93 | 1.15 |
| 5.85 | 1.02 | 1.16 | 0.87 | 0.98 | 1.01 | 0.98 | 0.98 | 1.15 | 0.92 | 1.18 |
| 5.95 | 1.03 | 1.14 | 0.91 | 0.98 | 1.01 | 0.96 | 0.99 | 1.15 | 0.89 | 1.17 |

At 1880 K:

| r (Å) | B–B | B–O | B–S | B–V | O–O | O–S | O–V | S–S | S–V | V–V |
| --- | --- | --- | --- | --- | --- | --- | --- | --- | --- | --- |
| 1.15 | 0 | 0.20 | 0 | 0 | 0 | 0 | 0 | 0 | 0 | 0 |
| 1.25 | 0 | 6.82 | 0 | 0 | 0 | 0 | 0 | 0 | 0 | 0 |
| 1.35 | 0 | 22.27 | 0 | 0 | 0 | 0 | 0 | 0 | 0 | 0 |
| 1.45 | 0 | 13.54 | 0 | 0 | 0 | 0.01 | 0.18 | 0 | 0 | 0 |
| 1.55 | 0 | 3.11 | 0 | 0 | 0 | 0.05 | 2.10 | 0 | 0 | 0 |
| 1.65 | 0.01 | 0.52 | 0.01 | 0 | 0 | 0.04 | 4.45 | 0 | 0 | 0 |
| 1.75 | 0.01 | 0.09 | 0.06 | 0 | 0 | 0.02 | 5.74 | 0.13 | 0 | 0 |
| 1.85 | 0.02 | 0.03 | 0.11 | 0 | 0 | 0 | 5.52 | 1.42 | 0.05 | 0 |
| 1.95 | 0.05 | 0.02 | 0.11 | 0 | 0 | 0 | 4.20 | 4.20 | 0.54 | 0 |
| 2.05 | 0.25 | 0.03 | 0.06 | 0 | 0.08 | 0 | 2.51 | 5.24 | 1.73 | 0 |
| 2.15 | 0.85 | 0.03 | 0.03 | 0.03 | 0.62 | 0.01 | 1.40 | 3.58 | 3.15 | 0.01 |
| 2.25 | 3.12 | 0.05 | 0.02 | 0.11 | 2.03 | 0.02 | 0.79 | 1.59 | 4.07 | 0.02 |
| 2.35 | 6.27 | 0.10 | 0.01 | 0.22 | 3.47 | 0.04 | 0.45 | 0.67 | 4.01 | 0.02 |
| 2.45 | 7.38 | 0.17 | 0.02 | 0.44 | 3.38 | 0.11 | 0.31 | 0.33 | 2.99 | 0.09 |
| 2.55 | 5.95 | 0.33 | 0.04 | 0.66 | 2.25 | 0.19 | 0.26 | 0.30 | 2.07 | 0.28 |
| 2.65 | 3.74 | 0.58 | 0.05 | 0.90 | 1.62 | 0.37 | 0.22 | 0.29 | 1.27 | 0.63 |
| 2.75 | 1.70 | 0.81 | 0.09 | 1.28 | 1.53 | 0.58 | 0.23 | 0.49 | 0.89 | 0.99 |
| 2.85 | 0.52 | 0.93 | 0.13 | 1.76 | 1.51 | 0.85 | 0.25 | 0.71 | 0.58 | 1.26 |
| 2.95 | 0.25 | 0.98 | 0.16 | 2.11 | 1.42 | 1.02 | 0.29 | 0.91 | 0.52 | 1.52 |
| 3.05 | 0.19 | 1.04 | 0.24 | 2.01 | 1.30 | 1.21 | 0.36 | 1.33 | 0.42 | 1.87 |
| 3.15 | 0.25 | 1.13 | 0.28 | 1.55 | 1.16 | 1.25 | 0.42 | 1.52 | 0.48 | 1.99 |
| 3.25 | 0.34 | 1.24 | 0.42 | 1.03 | 0.99 | 1.23 | 0.57 | 1.84 | 0.55 | 2.16 |
| 3.35 | 0.49 | 1.45 | 0.46 | 0.56 | 0.91 | 1.20 | 0.66 | 1.84 | 0.59 | 2.38 |
| 3.45 | 0.57 | 1.72 | 0.55 | 0.43 | 0.85 | 1.11 | 0.76 | 1.98 | 0.66 | 2.41 |
| 3.55 | 0.69 | 2.04 | 0.66 | 0.37 | 0.79 | 1.03 | 0.86 | 1.71 | 0.67 | 2.21 |
| 3.65 | 0.73 | 2.01 | 0.73 | 0.38 | 0.76 | 0.93 | 0.97 | 1.57 | 0.79 | 1.69 |
| 3.75 | 0.86 | 1.68 | 0.75 | 0.42 | 0.78 | 0.88 | 1.09 | 1.50 | 0.84 | 1.24 |
| 3.85 | 1.06 | 1.29 | 0.79 | 0.46 | 0.81 | 0.84 | 1.18 | 1.34 | 0.91 | 0.98 |
| 3.95 | 1.20 | 1.07 | 0.85 | 0.51 | 0.87 | 0.79 | 1.30 | 1.22 | 0.96 | 0.83 |
| 4.05 | 1.24 | 1.03 | 0.88 | 0.59 | 0.94 | 0.80 | 1.34 | 1.11 | 1.01 | 0.72 |
| 4.15 | 1.38 | 1.00 | 0.86 | 0.67 | 0.99 | 0.76 | 1.35 | 1.18 | 0.98 | 0.68 |
| 4.25 | 1.38 | 0.93 | 0.95 | 0.77 | 1.01 | 0.78 | 1.31 | 1.09 | 1.10 | 0.73 |
| 4.35 | 1.48 | 0.93 | 0.92 | 0.83 | 1.08 | 0.78 | 1.23 | 1.11 | 1.09 | 0.74 |
| 4.45 | 1.56 | 0.90 | 0.97 | 0.90 | 1.11 | 0.78 | 1.17 | 1.08 | 1.12 | 0.71 |
| 4.55 | 1.55 | 0.89 | 0.94 | 0.95 | 1.16 | 0.82 | 1.09 | 1.01 | 1.08 | 0.75 |
| 4.65 | 1.54 | 0.88 | 0.89 | 1.03 | 1.17 | 0.84 | 1.07 | 1.15 | 1.17 | 0.76 |
| 4.75 | 1.56 | 0.94 | 0.88 | 1.05 | 1.17 | 0.86 | 1.02 | 1.09 | 1.16 | 0.82 |
| 4.85 | 1.57 | 0.94 | 0.87 | 1.16 | 1.12 | 0.86 | 0.99 | 1.11 | 1.14 | 0.83 |
| 4.95 | 1.31 | 0.95 | 0.86 | 1.15 | 1.11 | 0.89 | 0.95 | 1.03 | 1.16 | 0.87 |
| 5.05 | 1.13 | 0.99 | 0.83 | 1.14 | 1.08 | 0.91 | 0.93 | 1.08 | 1.11 | 0.95 |
| 5.15 | 1.01 | 1.04 | 0.84 | 1.16 | 1.08 | 0.95 | 0.90 | 1.02 | 1.09 | 1.00 |
| 5.25 | 0.93 | 1.07 | 0.85 | 1.22 | 1.09 | 0.98 | 0.92 | 1.07 | 1.04 | 1.04 |
| 5.35 | 0.95 | 1.10 | 0.86 | 1.13 | 1.07 | 0.98 | 0.91 | 1.05 | 1.05 | 1.02 |
| 5.45 | 0.91 | 1.11 | 0.86 | 1.10 | 1.04 | 1.00 | 0.92 | 1.03 | 1.01 | 1.09 |
| 5.55 | 0.93 | 1.09 | 0.88 | 1.03 | 1.02 | 0.99 | 0.94 | 1.05 | 0.98 | 1.16 |
| 5.65 | 1.01 | 1.14 | 0.89 | 1.03 | 1.05 | 1.01 | 0.95 | 1.07 | 0.95 | 1.12 |
| 5.75 | 0.95 | 1.14 | 0.92 | 1.00 | 0.98 | 1.02 | 0.96 | 1.10 | 0.95 | 1.16 |
| 5.85 | 0.96 | 1.12 | 0.92 | 0.99 | 1.00 | 1.00 | 0.97 | 1.08 | 0.96 | 1.14 |
| 5.95 | 1.02 | 1.10 | 0.96 | 0.95 | 0.97 | 0.99 | 1.00 | 1.06 | 0.98 | 1.14 |

At 2120 K:

| r (Å) | B–B | B–O | B–S | B–V | O–O | O–S | O–V | S–S | S–V | V–V |
| --- | --- | --- | --- | --- | --- | --- | --- | --- | --- | --- |
| 1.15 | 0 | 0.50 | 0 | 0 | 0 | 0 | 0 | 0 | 0 | 0 |
| 1.25 | 0 | 7.99 | 0 | 0 | 0 | 0 | 0 | 0 | 0 | 0 |
| 1.35 | 0 | 20.96 | 0 | 0 | 0 | 0 | 0 | 0 | 0 | 0 |
| 1.45 | 0 | 13.59 | 0 | 0 | 0 | 0.03 | 0.25 | 0 | 0 | 0 |
| 1.55 | 0 | 3.82 | 0 | 0 | 0 | 0.05 | 2.28 | 0 | 0 | 0 |
| 1.65 | 0.02 | 0.81 | 0.08 | 0 | 0 | 0.04 | 4.76 | 0.01 | 0 | 0 |
| 1.75 | 0.02 | 0.19 | 0.23 | 0 | 0 | 0.02 | 5.83 | 0.24 | 0 | 0 |
| 1.85 | 0.08 | 0.06 | 0.34 | 0 | 0 | 0.01 | 5.66 | 2.06 | 0.05 | 0 |
| 1.95 | 0.11 | 0.04 | 0.27 | 0 | 0.01 | 0 | 4.36 | 4.53 | 0.71 | 0 |
| 2.05 | 0.32 | 0.04 | 0.16 | 0 | 0.12 | 0.01 | 2.62 | 5.16 | 1.82 | 0 |
| 2.15 | 0.99 | 0.05 | 0.08 | 0.04 | 0.68 | 0.01 | 1.54 | 3.37 | 3.14 | 0 |
| 2.25 | 2.92 | 0.08 | 0.03 | 0.14 | 1.98 | 0.02 | 0.87 | 1.69 | 3.86 | 0.01 |
| 2.35 | 5.37 | 0.10 | 0.04 | 0.33 | 3.27 | 0.04 | 0.55 | 0.69 | 3.73 | 0.06 |
| 2.45 | 6.38 | 0.19 | 0.05 | 0.53 | 3.31 | 0.11 | 0.36 | 0.41 | 2.78 | 0.12 |
| 2.55 | 5.56 | 0.37 | 0.06 | 0.76 | 2.49 | 0.23 | 0.28 | 0.42 | 1.94 | 0.28 |
| 2.65 | 3.76 | 0.57 | 0.07 | 1.16 | 1.77 | 0.41 | 0.26 | 0.36 | 1.30 | 0.55 |
| 2.75 | 1.91 | 0.77 | 0.11 | 1.54 | 1.62 | 0.62 | 0.25 | 0.42 | 0.85 | 0.85 |
| 2.85 | 0.73 | 0.88 | 0.17 | 2.03 | 1.54 | 0.89 | 0.28 | 0.68 | 0.61 | 1.23 |
| 2.95 | 0.34 | 0.95 | 0.21 | 2.38 | 1.47 | 1.09 | 0.35 | 0.92 | 0.46 | 1.47 |
| 3.05 | 0.33 | 1.04 | 0.27 | 2.39 | 1.36 | 1.13 | 0.38 | 1.28 | 0.47 | 1.66 |
| 3.15 | 0.32 | 1.14 | 0.30 | 1.91 | 1.19 | 1.21 | 0.46 | 1.63 | 0.44 | 1.84 |
| 3.25 | 0.41 | 1.33 | 0.39 | 1.23 | 1.07 | 1.18 | 0.60 | 1.84 | 0.49 | 2.04 |
| 3.35 | 0.47 | 1.46 | 0.51 | 0.72 | 0.95 | 1.16 | 0.68 | 1.76 | 0.54 | 2.31 |
| 3.45 | 0.59 | 1.75 | 0.55 | 0.57 | 0.88 | 1.05 | 0.80 | 1.78 | 0.63 | 2.27 |
| 3.55 | 0.67 | 1.97 | 0.64 | 0.50 | 0.83 | 0.94 | 0.93 | 1.74 | 0.66 | 2.09 |
| 3.65 | 0.73 | 1.95 | 0.68 | 0.51 | 0.80 | 0.89 | 1.04 | 1.59 | 0.73 | 1.68 |
| 3.75 | 0.91 | 1.75 | 0.77 | 0.54 | 0.83 | 0.83 | 1.15 | 1.55 | 0.79 | 1.22 |
| 3.85 | 0.97 | 1.41 | 0.81 | 0.54 | 0.86 | 0.79 | 1.25 | 1.33 | 0.78 | 1.00 |
| 3.95 | 1.00 | 1.20 | 0.84 | 0.62 | 0.90 | 0.76 | 1.33 | 1.34 | 0.87 | 0.81 |
| 4.05 | 1.17 | 1.11 | 0.92 | 0.66 | 0.94 | 0.75 | 1.39 | 1.31 | 0.90 | 0.71 |
| 4.15 | 1.24 | 1.05 | 0.94 | 0.75 | 1.02 | 0.72 | 1.40 | 1.17 | 0.92 | 0.74 |
| 4.25 | 1.34 | 1.00 | 0.93 | 0.82 | 1.03 | 0.73 | 1.37 | 1.18 | 0.96 | 0.76 |
| 4.35 | 1.34 | 0.99 | 0.93 | 0.90 | 1.09 | 0.73 | 1.28 | 1.17 | 1.02 | 0.68 |
| 4.45 | 1.42 | 0.95 | 0.97 | 0.95 | 1.12 | 0.76 | 1.18 | 1.14 | 1.04 | 0.70 |
| 4.55 | 1.44 | 0.93 | 0.92 | 0.99 | 1.20 | 0.77 | 1.16 | 1.13 | 1.02 | 0.75 |
| 4.65 | 1.49 | 0.93 | 0.91 | 1.16 | 1.21 | 0.78 | 1.07 | 1.11 | 1.05 | 0.75 |
| 4.75 | 1.42 | 0.93 | 0.87 | 1.19 | 1.21 | 0.80 | 1.07 | 1.14 | 1.09 | 0.85 |
| 4.85 | 1.39 | 0.95 | 0.86 | 1.24 | 1.17 | 0.85 | 1.02 | 1.17 | 1.02 | 0.84 |
| 4.95 | 1.29 | 0.95 | 0.82 | 1.28 | 1.14 | 0.88 | 0.99 | 1.15 | 1.04 | 0.92 |
| 5.05 | 1.13 | 0.99 | 0.83 | 1.24 | 1.13 | 0.87 | 0.97 | 1.13 | 1.05 | 0.97 |
| 5.15 | 1.03 | 1.02 | 0.84 | 1.33 | 1.10 | 0.90 | 0.95 | 1.11 | 1.01 | 0.94 |
| 5.25 | 0.95 | 1.05 | 0.81 | 1.31 | 1.09 | 0.93 | 0.97 | 1.09 | 0.97 | 1.04 |
| 5.35 | 0.95 | 1.06 | 0.83 | 1.23 | 1.10 | 0.95 | 0.93 | 1.08 | 0.99 | 1.06 |
| 5.45 | 0.92 | 1.10 | 0.86 | 1.23 | 1.09 | 0.96 | 0.96 | 1.12 | 0.93 | 1.06 |
| 5.55 | 0.90 | 1.12 | 0.85 | 1.14 | 1.06 | 0.96 | 0.97 | 1.14 | 0.91 | 1.08 |
| 5.65 | 0.92 | 1.15 | 0.85 | 1.11 | 1.03 | 0.94 | 1.00 | 1.15 | 0.93 | 1.12 |
| 5.75 | 0.90 | 1.16 | 0.90 | 1.05 | 1.02 | 0.95 | 0.98 | 1.14 | 0.90 | 1.14 |
| 5.85 | 0.93 | 1.12 | 0.89 | 1.01 | 1.02 | 0.97 | 1.02 | 1.14 | 0.90 | 1.09 |
| 5.95 | 0.94 | 1.13 | 0.90 | 1.03 | 1.01 | 0.96 | 1.04 | 1.12 | 0.89 | 1.12 |

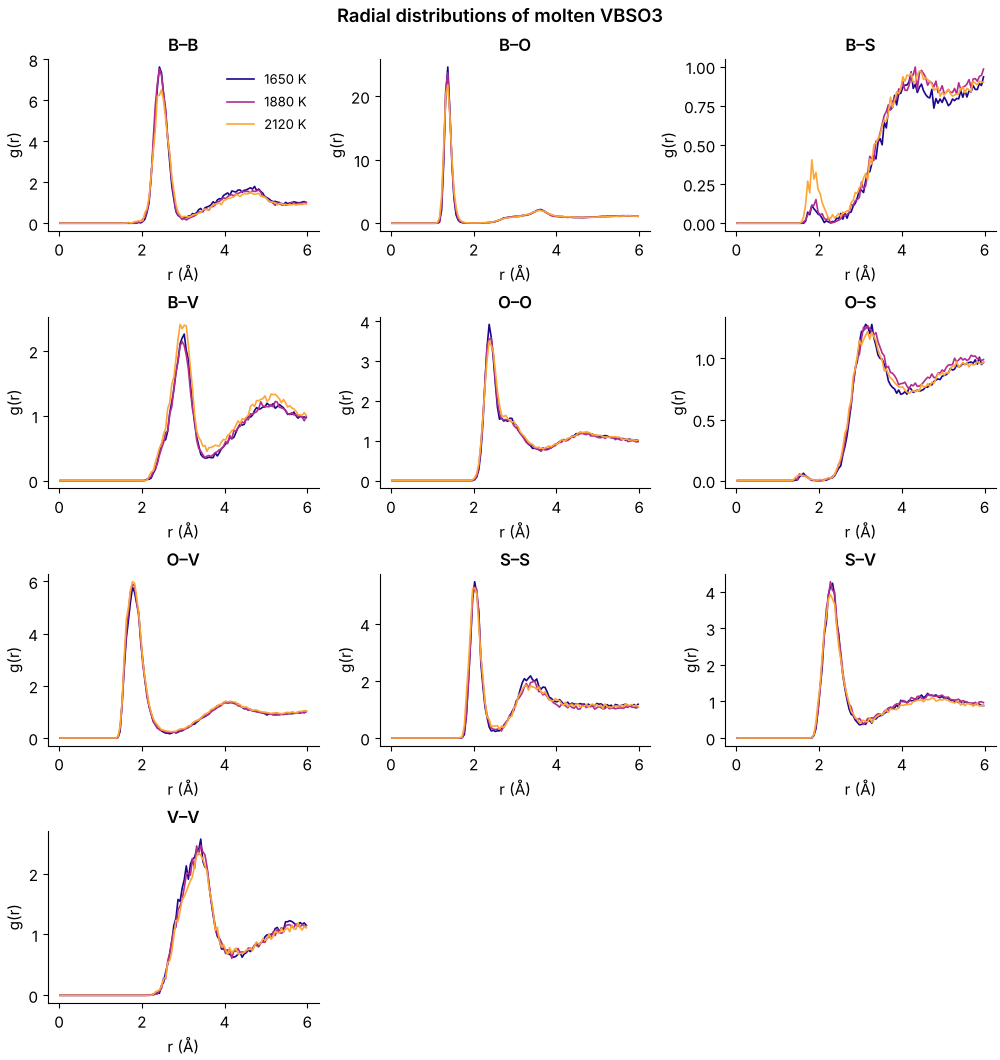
The radial distribution of each pair of elements in molten VBSO3, at 1650, 1880 and 2120 K.

The number of neighbours is the integral of 4πr²ρ g(r) out to the minimum after the first peak, on the finer steps. A peak under 0.8 doesn't count, and a pair is left out unless g(r), smoothed, then falls to under 1 and under 0.6 of the peak within the range gathered.

| T (K) | Pair | Peak (Å) | Height | Minimum (Å) | Of the second round the first | Of the first round the second |
| --- | --- | --- | --- | --- | --- | --- |
| 1650 | B–B | 2.43 | 7.6 | 3.00 | 2.07 | 2.07 |
| 1880 | B–B | 2.43 | 7.5 | 3.10 | 2.07 | 2.07 |
| 2120 | B–B | 2.48 | 6.5 | 3.10 | 1.88 | 1.88 |
| 1650 | B–O | 1.38 | 24.6 | 2.00 | 3.00 | 1.00 |
| 1880 | B–O | 1.38 | 23.6 | 2.05 | 2.98 | 0.99 |
| 2120 | B–O | 1.38 | 21.8 | 2.05 | 2.92 | 0.97 |
| 1650 | B–V | 3.03 | 2.3 | 3.60 | 1.41 | 1.41 |
| 1880 | B–V | 2.98 | 2.1 | 3.60 | 1.32 | 1.32 |
| 2120 | B–V | 2.93 | 2.4 | 3.60 | 1.51 | 1.51 |
| 1650 | O–O | 2.38 | 3.9 | 3.65 | 6.41 | 6.41 |
| 1880 | O–O | 2.43 | 3.6 | 3.65 | 6.14 | 6.14 |
| 2120 | O–O | 2.38 | 3.5 | 3.70 | 6.20 | 6.20 |
| 1650 | O–S | 3.12 | 1.3 | 4.05 | 1.74 | 5.21 |
| 1650 | O–V | 1.78 | 5.8 | 2.70 | 1.12 | 3.36 |
| 1880 | O–V | 1.78 | 5.9 | 2.70 | 1.09 | 3.28 |
| 2120 | O–V | 1.78 | 6.0 | 2.75 | 1.11 | 3.32 |
| 1650 | S–S | 2.02 | 5.5 | 2.55 | 0.83 | 0.83 |
| 1880 | S–S | 2.02 | 5.3 | 2.60 | 0.84 | 0.84 |
| 2120 | S–S | 2.02 | 5.2 | 2.65 | 0.85 | 0.85 |
| 1650 | S–V | 2.33 | 4.2 | 3.05 | 1.40 | 1.40 |
| 1880 | S–V | 2.27 | 4.3 | 3.10 | 1.41 | 1.41 |
| 2120 | S–V | 2.27 | 3.9 | 3.10 | 1.30 | 1.30 |
| 1650 | V–V | 3.43 | 2.6 | 4.25 | 3.25 | 3.25 |
| 1880 | V–V | 3.43 | 2.5 | 4.20 | 3.02 | 3.02 |
| 2120 | V–V | 3.38 | 2.3 | 4.45 | 3.12 | 3.12 |

The same integral, out to about a covalent bond's length, shows bonds between elements that were given negative nominal charges, which those charges don't allow for. The crystal's are counted for as many atoms. All runs began from one melt, so any beyond the crystal's may have formed while that was made.

| T (K) | Pair | Within (Å) | Bonds in the box |
| --- | --- | --- | --- |
| crystal at rest | O–S | 1.95 | 0.0 |
| crystal at rest | S–S | 2.40 | 36.0 |
| 1650 | O–S | 1.95 | 0.7 |
| 1650 | S–S | 2.40 | 29.0 |
| 1880 | O–S | 1.95 | 0.8 |
| 1880 | S–S | 2.40 | 28.6 |
| 2120 | O–S | 1.95 | 0.8 |
| 2120 | S–S | 2.40 | 28.4 |

### Diffusion

The mean squared displacement of B, in Å²:

| Time (ps) | 1650 K | 1880 K | 2120 K |
| --- | --- | --- | --- |
| 0.1 | 0.30 | 0.36 | 0.44 |
| 0.2 | 0.60 | 0.74 | 0.91 |
| 0.3 | 0.82 | 1.03 | 1.30 |
| 0.4 | 0.99 | 1.26 | 1.64 |
| 0.7 | 1.29 | 1.74 | 2.37 |
| 1.2 | 1.61 | 2.25 | 3.22 |
| 1.9 | 2.02 | 2.84 | 4.23 |
| 3.1 | 2.63 | 3.82 | 5.82 |
| 5.0 | 3.51 | 5.16 | 8.29 |
| 7.5 | 4.61 | 6.97 | 11.20 |
| 10.0 | 5.35 | 8.78 | 13.77 |
| 12.5 | 6.42 | 10.98 | 16.70 |
| 15.0 | 7.10 | 13.27 | 19.61 |
| 17.5 | 7.87 | 15.23 | 21.39 |
| 20.0 | 8.56 | 17.11 | 24.27 |

The mean squared displacement of O, in Å²:

| Time (ps) | 1650 K | 1880 K | 2120 K |
| --- | --- | --- | --- |
| 0.1 | 0.54 | 0.65 | 0.76 |
| 0.2 | 0.95 | 1.16 | 1.39 |
| 0.3 | 1.25 | 1.57 | 1.91 |
| 0.4 | 1.47 | 1.90 | 2.35 |
| 0.7 | 1.94 | 2.64 | 3.37 |
| 1.2 | 2.48 | 3.51 | 4.64 |
| 1.9 | 3.15 | 4.49 | 6.13 |
| 3.1 | 4.13 | 6.15 | 8.59 |
| 5.0 | 5.56 | 8.51 | 12.43 |
| 7.5 | 7.33 | 11.58 | 17.24 |
| 10.0 | 8.74 | 14.66 | 22.04 |
| 12.5 | 10.33 | 17.68 | 26.93 |
| 15.0 | 11.52 | 20.70 | 31.56 |
| 17.5 | 12.85 | 23.50 | 35.36 |
| 20.0 | 14.14 | 26.23 | 40.34 |

The mean squared displacement of S, in Å²:

| Time (ps) | 1650 K | 1880 K | 2120 K |
| --- | --- | --- | --- |
| 0.1 | 0.59 | 0.69 | 0.80 |
| 0.2 | 1.35 | 1.63 | 1.95 |
| 0.3 | 2.01 | 2.48 | 3.05 |
| 0.4 | 2.60 | 3.23 | 4.06 |
| 0.7 | 3.98 | 5.04 | 6.55 |
| 1.2 | 5.56 | 7.27 | 9.73 |
| 1.9 | 7.39 | 9.97 | 13.52 |
| 3.1 | 10.42 | 14.16 | 19.46 |
| 5.0 | 15.01 | 20.43 | 28.23 |
| 7.5 | 20.51 | 27.59 | 39.24 |
| 10.0 | 26.35 | 34.68 | 50.93 |
| 12.5 | 31.41 | 42.52 | 61.77 |
| 15.0 | 35.90 | 50.18 | 73.95 |
| 17.5 | 41.63 | 57.37 | 84.78 |
| 20.0 | 46.67 | 65.06 | 96.14 |

The mean squared displacement of V, in Å²:

| Time (ps) | 1650 K | 1880 K | 2120 K |
| --- | --- | --- | --- |
| 0.1 | 0.29 | 0.34 | 0.39 |
| 0.2 | 0.59 | 0.74 | 0.88 |
| 0.3 | 0.85 | 1.11 | 1.33 |
| 0.4 | 1.07 | 1.44 | 1.74 |
| 0.7 | 1.56 | 2.23 | 2.78 |
| 1.2 | 2.14 | 3.24 | 4.10 |
| 1.9 | 2.85 | 4.41 | 5.62 |
| 3.1 | 4.01 | 6.43 | 8.22 |
| 5.0 | 5.81 | 9.31 | 12.27 |
| 7.5 | 7.98 | 12.77 | 17.45 |
| 10.0 | 10.21 | 16.23 | 22.97 |
| 12.5 | 12.28 | 19.69 | 28.88 |
| 15.0 | 14.14 | 23.22 | 34.16 |
| 17.5 | 15.96 | 26.68 | 39.76 |
| 20.0 | 17.71 | 30.06 | 45.03 |

D is a sixth of the slope between a tenth and four tenths of the run, with an error from resampling the atoms. The table has it in 10⁻⁵ cm²/s, which is a tenth of an Å²/ps.

| Element | 1650 K | 1880 K | 2120 K |
| --- | --- | --- | --- |
| B | 0.56 ± 0.03 | 1.35 ± 0.16 | 1.77 ± 0.15 |
| O | 0.94 ± 0.06 | 1.98 ± 0.11 | 3.08 ± 0.19 |
| S | 3.49 ± 0.35 | 4.97 ± 0.44 | 7.57 ± 0.61 |
| V | 1.32 ± 0.11 | 2.31 ± 0.18 | 3.67 ± 0.34 |

### Viscosity

The viscosity is V/kT times the integral of a shear stress's correlation with itself. Five independent shear stresses were followed, each in two halves of the run, and the error is the standard error of those ten. The table has the integral in mPa s against its upper limit.

| Limit (ps) | 1650 K | 1880 K | 2120 K |
| --- | --- | --- | --- |
| 0.2 | 1.42 ± 0.13 | 1.16 ± 0.07 | 1.08 ± 0.07 |
| 0.4 | 1.90 ± 0.28 | 1.49 ± 0.12 | 1.43 ± 0.15 |
| 0.6 | 2.24 ± 0.42 | 1.78 ± 0.18 | 1.69 ± 0.22 |
| 0.8 | 2.56 ± 0.56 | 2.00 ± 0.20 | 1.91 ± 0.28 |
| 1.0 | 2.83 ± 0.71 | 2.19 ± 0.24 | 2.13 ± 0.32 |
| 1.2 | 3.09 ± 0.86 | 2.23 ± 0.28 | 2.40 ± 0.37 |
| 1.4 | 3.38 ± 0.95 | 2.28 ± 0.35 | 2.57 ± 0.42 |
| 1.6 | 3.74 ± 1.06 | 2.34 ± 0.37 | 2.64 ± 0.46 |
| 1.8 | 4.06 ± 1.16 | 2.39 ± 0.40 | 2.75 ± 0.52 |
| 2.0 | 4.34 ± 1.27 | 2.45 ± 0.42 | 2.87 ± 0.58 |
| 2.2 | 4.53 ± 1.35 | 2.55 ± 0.45 | 3.02 ± 0.61 |
| 2.4 | 4.62 ± 1.47 | 2.74 ± 0.47 | 3.13 ± 0.66 |
| 2.6 | 4.82 ± 1.54 | 2.84 ± 0.49 | 3.19 ± 0.71 |
| 2.8 | 4.98 ± 1.62 | 2.96 ± 0.49 | 3.19 ± 0.74 |
| 3.0 | 5.26 ± 1.71 | 3.02 ± 0.49 | 3.19 ± 0.76 |
| 3.2 | 5.43 ± 1.79 | 3.08 ± 0.49 | 3.21 ± 0.78 |
| 3.4 | 5.65 ± 1.84 | 3.12 ± 0.52 | 3.19 ± 0.79 |
| 3.6 | 5.88 ± 1.89 | 3.11 ± 0.53 | 3.22 ± 0.80 |
| 3.8 | 6.14 ± 1.93 | 3.09 ± 0.55 | 3.25 ± 0.83 |
| 4.0 | 6.36 ± 1.95 | 3.03 ± 0.58 | 3.25 ± 0.88 |

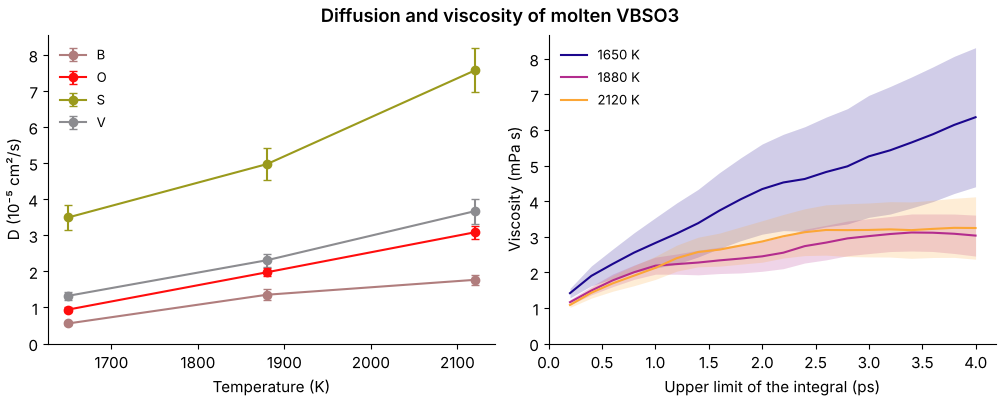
Each element's diffusion coefficient in molten VBSO3 against temperature (left), and the Green–Kubo integral of its shear stress with its standard error (right). Its noise grows with the limit, so a viscosity is read from the first stretch that rises by under 15%, if there is one, and leaves out any later drift.

Noise grows with the limit, so the value taken is the mean over the first stretch, from 0.6, 1, 1.4 or 2 ps to twice that, in which the integral rises by under 15%. Half that stretch's change is added to its error in quadrature. Failing such a stretch the last is used, and gives only a lower limit if the rise is larger than the error. At 1650 K it is over 5.27 ± 1.95 mPa s, from 2 to 4 ps. At 1880 K it is 2.31 ± 0.37 mPa s, from 1 to 2 ps. At 2120 K it is 3.15 ± 0.76 mPa s, from 2 to 4 ps.

